# Simulated properties of Cs16ScGaFeCoH28, polymorph S47

The nominal charges in Cs16ScGaFeCoH28 are Cs +1, Sc +3, Ga +3, Fe +3, Co +3 and H -1. A structure search gave the polymorphs and their orderings their names. “The learned potential” is the interatomic potential of that search. Our DFT code, like VASP, is a plane-wave DFT code. These logs supplement a report on the compound, whose other calculations supply the inputs that aren't derived here.

S47, an ordered state, as relaxed in r²SCAN+rVV10 with no U, in fractional coordinates:
P1; a 6.272, b 12.115, c 14.605, α 82.0, β 87.9, γ 81.8
Cs 0.663 0.767 0.364
Cs 0.025 0.750 0.840
Cs 0.489 0.662 0.156
Cs 0.636 0.678 0.664
Cs 0.069 0.499 0.041
Cs 0.266 0.969 0.673
Cs 0.142 0.469 0.343
Cs 0.516 0.915 0.932
Cs 0.928 0.923 0.134
Cs 0.682 0.285 0.242
Cs 0.173 0.421 0.711
Cs 0.269 0.064 0.333
Cs 0.776 0.166 0.773
Cs 0.206 0.186 0.021
Cs 0.669 0.395 0.526
Cs 0.757 0.054 0.512
Sc 0.643 0.408 0.894
Ga 0.143 0.695 0.521
Fe 0.216 0.232 0.526
Co 0.552 0.616 0.919
H 0.522 0.720 0.846
H 0.629 0.510 0.326
H 0.087 0.802 0.446
H 0.757 0.565 0.867
H 0.487 0.864 0.522
H 0.423 0.928 0.141
H 0.029 0.985 0.918
H 0.985 0.678 0.184
H 0.964 0.612 0.516
H 0.371 0.625 0.504
H 0.694 0.678 0.972
H 0.177 0.298 0.192
H 0.734 0.931 0.728
H 0.128 0.723 0.626
H 0.431 0.309 0.871
H 0.250 0.102 0.517
H 0.181 0.365 0.528
H 0.948 0.350 0.884
H 0.030 0.253 0.448
H 0.576 0.515 0.999
H 0.403 0.554 0.865
H 0.359 0.673 0.970
H 0.029 0.206 0.602
H 0.401 0.253 0.446
H 0.679 0.302 0.015
H 0.790 0.028 0.303
H 0.667 0.419 0.754
H 0.402 0.207 0.606
Cs has 4 to 10 H at 2.60–3.72 Å (uncounted ones from 3.14); Sc has 7 H at 1.95–2.16 Å; Ga has 4 H at 1.58–1.62 Å; Fe has 6 H at 1.58–1.65 Å; Co has 6 H at 1.52–1.57 Å.
By those neighbours, the Cs polyhedra share corners, edges and faces with one another and form a three-dimensional network; no two Sc share an anion; no two Ga share an anion; no two Fe share an anion; no two Co share an anion. All the bonds between cations and anions together form a three-dimensional network.

A calculation below may use another cell or other axes, or relax the structure again.

## Magnetism of Cs16ScGaFeCoH28, polymorph S47

These runs look for the magnetic ground state. They fix a Hubbard U, try several fillings of the open shells, and go on to compare spin orders where there are any to compare.

Starting structure, polymorph S47, as r²SCAN+rVV10 relaxed it
atoms  volume (Å³ an atom)
48     22.657

Our DFT code, linear response in r²SCAN+U, polymorph S47, in a first state, with U in = Co 4.0 eV, Fe 4.0 eV, cell repeated 2×1×1
Crystal: 96 atoms, lattice volume = 2175.101 Å³
Fe (atom 29 and its equivalents): n₀ = 6.0575, χ₀ = -0.1481 eV⁻¹, χ = -0.0897 eV⁻¹, U = 4.390 eV
Co (atom 30 and its equivalents): n₀ = 7.9102, χ₀ = -0.3307 eV⁻¹, χ = -0.1032 eV⁻¹, U = 6.666 eV

Our DFT code, linear response in r²SCAN+U, polymorph S47, in the lowest state of an earlier search, with U in = Co 6.67 eV, Fe 4.39 eV, cell repeated 2×1×1
Crystal: 96 atoms, lattice volume = 2175.101 Å³
Fe (atom 29 and its equivalents): n₀ = 6.7776, χ₀ = -0.3111 eV⁻¹, χ = -0.1100 eV⁻¹, U = 5.878 eV
Co (atom 30 and its equivalents): n₀ = 7.8986, χ₀ = -0.3155 eV⁻¹, χ = -0.1030 eV⁻¹, U = 6.536 eV

Our DFT code, linear response in r²SCAN+U, polymorph S47, in the lowest state of the search below, with U in = Co 6.54 eV, Fe 5.88 eV, cell repeated 2×1×1
Crystal: 96 atoms, lattice volume = 2175.101 Å³
Fe (atom 29 and its equivalents): n₀ = 6.7594, χ₀ = -0.2791 eV⁻¹, χ = -0.1050 eV⁻¹, U = 5.938 eV
Co (atom 30 and its equivalents): n₀ = 7.8993, χ₀ = -0.3161 eV⁻¹, χ = -0.1031 eV⁻¹, U = 6.534 eV

U by element, polymorph S47. The U used comes from the state before the last search, as the mean over that element's sites, and the last column is how far it moves when recalculated in that search's lowest state
element  U used (eV)  from             change (eV)
Co       6.54         linear response  -0.01
Fe       5.88         linear response  0.06

Occupation-matrix control in r²SCAN+U, polymorph S47, Fe with 5 electrons: 5 of 5 starts converged (the shell has 1 high-spin filling), and the lowest 5 are listed. Heights are counted from the state that the search began with, which lies below them all
start                        above lowest (eV an ion)  gap (eV)  moments (μB)
↑ xz yz xy, ↓ yz xy          0.0740                    2.69      Fe +1.09 Co +0.00
↑ xz yz xy, ↓ xz xy          0.0749                    2.69      Fe +1.10 Co +0.00
↑ xz yz x2-y2 xy, ↓ yz       0.2592                    0.30      Fe +2.28 Co +0.00
↑ xz yz x2-y2 xy, ↓ xy       0.3424                    0.25      Fe +2.30 Co +0.00
↑ z2 xz yz x2-y2 xy, ↓ none  0.7033                    1.06      Fe +3.02 Co +0.00

Occupation-matrix control in r²SCAN+U, polymorph S47, Co with 6 electrons: 9 of 9 starts converged (the shell has 5 high-spin fillings), and the lowest 9 are listed
start                         above lowest (eV an ion)  gap (eV)  moments (μB)
↑ xz yz xy, ↓ xz yz xy        0.0000                    2.65      Fe +1.18 Co +0.00
↑ z2 xz yz, ↓ z2 xz yz        0.0000                    2.65      Fe +1.18 Co +0.00
↑ z2 xz yz xy, ↓ xz xy        1.0816                    0.49      Fe +1.18 Co +1.45
↑ z2 xz yz xy, ↓ xz yz        1.1718                    0.35      Fe +1.18 Co +1.44
↑ z2 xz yz x2-y2 xy, ↓ x2-y2  2.4071                    0.98      Fe +1.18 Co +2.13
↑ z2 xz yz x2-y2 xy, ↓ z2     2.4076                    0.98      Fe +1.18 Co +2.13
↑ z2 xz yz x2-y2 xy, ↓ xy     2.5880                    0.96      Fe +1.18 Co +2.17
↑ z2 xz yz x2-y2 xy, ↓ yz     2.5883                    1.26      Fe +1.18 Co +2.17
↑ z2 xz yz x2-y2 xy, ↓ xz     2.5922                    1.04      Fe +1.18 Co +2.17

U-ramping in r²SCAN+U, polymorph S47
share of U  E (eV)         gap (eV)
0           -106981.63777  0.959
0.1         -106980.91073  1.191
0.2         -106980.19214  1.421
0.4         -106978.77729  1.872
0.6         -106977.39097  2.286
0.8         -106976.03464  2.574
1           -106974.71549  2.651

The routes to the ground state at that U, polymorph S47. Each is named for its start, which the run is free to leave. The fillings tried have the nominal charge's count of electrons, or one within an electron of it. Where none of them beat the state that the search began with, an element's lowest filling is that state's
route                          E (eV)         gap (eV)  moments (μB)
lowest of all                  -106974.71552  2.65      Fe +1.18 Co +0.00
each element's lowest filling  -106974.71552  2.649     Fe +1.18 Co +0.00
Our code's search              -106974.7155   2.647     Fe +1.18 Co +0.00
U-ramping                      -106974.71549  2.651     Fe +1.18 Co +0.00

Unlike fillings after relaxation of the cell and atoms in r²SCAN+U+D4, polymorph S47. The spin orders are calculated on filling 2
state                      atoms  volume (Å³ an atom)  space group  E (eV)         gap (eV)  moments (μB)
filling 1                  48     23.065               P1           -106977.21608  2.658     Fe +1.29 Co -0.00
filling 2                  48     23.369               P1           -106977.47306  1.074     Fe +2.64 Co -0.00
filling 3 (stopped short)  48     22.657               P1           -106977.03553  2.707     Fe +1.11 Co +0.00

The same in HSE06+D4, polymorph S47
state      E (eV)         gap (eV)  moments (μB)
filling 2  -106793.67537  1.988     Fe +2.39 Co +0.00
filling 1  -106794.09788  2.79      Fe +0.93 Co +0.00

The primitive cell to which the supercells and wavevectors below refer, and its spins, polymorph S47
a =   6.3107   0.0012  -0.0363  (Å; length 6.311)
b =   1.7803  12.0864  -0.0636  (Å; length 12.217)
c =   0.4809   1.9305  14.6955  (Å; length 14.830)
element  fractional position   moment (μB)
Fe       0.2203 0.2319 0.5209  +2.64

Collinear spin orders in r²SCAN+U, polymorph S47: the lowest 3 of 3, each against parallel spins in its own supercell (rows of the matrix on the primitive cell)
supercell    spins  above parallel (meV a primitive cell)  gap (eV)
100/011/002  ud     -0.003                                 1.07
101/010/002  ud     2.185                                  1.16
101/011/002  ud     2.186                                  1.16

The order that is called the lowest from here on, polymorph S47
uu in 100/011/002
It lies 0.003 meV a primitive cell above ud in 100/011/002, and is taken because a near-tie goes to the earlier supercell in a fixed list, and to parallel spins.

Heisenberg fit, E = −Σ J s·s′ over pairs of unit spins within 13.6 Å, polymorph S47: 3 orders, rms energy 1.784 meV, rms miss of an order that is left out 0.010 meV
pair   distance (Å)  pairs a cell  J (meV)         error (meV)
Fe–Fe  6.31–6.31     1             1.093           0.002
Fe–Fe  12.22–12.22   1             -0.001          0.002
Fe–Fe  12.62–12.62   1             not determined
Fe–Fe  12.91–12.91   1             -0.001          0.002

Our DFT code, HSE06, polymorph S47, the lowest order, run in supercell 100/011/002
Crystal: 96 atoms, lattice volume = 2243.422 Å³
Magnetization: 6.0000 μB (232.0000 up, 226.0000 down)
Absolute magnetization: 7.1749 μB (∫|ρ↑−ρ↓|, with the PAW one-centre terms)
E sigma→0 (E₀):  -213576.279855 eV

Our DFT code, HSE06, polymorph S47, a rival (ud in 100/011/002), run in supercell 100/011/002
Crystal: 96 atoms, lattice volume = 2243.422 Å³
Magnetization: 0.0000 μB (229.0000 up, 229.0000 down)
Absolute magnetization: 7.1740 μB (∫|ρ↑−ρ↓|, with the PAW one-centre terms)
E sigma→0 (E₀):  -213576.279868 eV

That rival above the lowest order, polymorph S47. It is the closest among the orders that fit one supercell with the lowest, kept their moments before the hybrid and differ from it in the fitted pairs' alignments. The hybrid's difference is rounded to a hundredth of a meV
functional  meV a primitive cell
r²SCAN+U    -0.003
HSE06       -0.010

No Monte Carlo for polymorph S47, as the fit doesn't determine the couplings: it has under four orders
range of the orders' energies, a spin, over k_B (K): 25.4

The lowest order after its own relaxation in r²SCAN+U+D4, polymorph S47. A supercell has its own k-mesh, so this energy doesn't compare with the primitive cell's
state         atoms  volume (Å³ an atom)  space group  E (eV)         gap (eV)  moments (μB)
lowest order  96     23.369               P1           -213954.94254  1.066     Fe +2.64,+2.64 Co -0.00,-0.00



Our DFT code, the lowest of the runs with spin–orbit coupling, polymorph S47. Fully relativistic potentials give this energy a zero of its own.
r²SCAN+U gives a shell that isn't half full too little orbital moment, in an f shell by several times, so its orbital and total moments here are unreliable
Magnetization: |M| = 9.9933 μB,  M = (+1.4116, -8.2409, +5.4737) μB
E sigma→0 (E₀):  -213527.270680 eV
--- Hubbard shell moments (per corrected site; Tr N in electrons; μ in μ_B) ---
  shell 0 (Fe): Tr N=5.9835  μ_S=(+0.5580, -3.2585, +2.1647)  μ_L=(+0.0019, -0.0171, +0.0121)  μ=(+0.5598, -3.2756, +2.1768)
  shell 1 (Co): Tr N=7.8745  μ_S=(+0.0003, -0.0019, +0.0013)  μ_L=(+0.0000, -0.0001, +0.0000)  μ=(+0.0004, -0.0020, +0.0013)
  shell 2 (Fe): Tr N=5.9835  μ_S=(+0.5580, -3.2585, +2.1647)  μ_L=(+0.0019, -0.0171, +0.0121)  μ=(+0.5598, -3.2756, +2.1768)
  shell 3 (Co): Tr N=7.8745  μ_S=(+0.0003, -0.0019, +0.0013)  μ_L=(+0.0000, -0.0001, +0.0000)  μ=(+0.0004, -0.0020, +0.0013)

Our DFT code, high-frequency dielectric response in HSE06, polymorph S47
The run left the spins that it started with, so it sets no share of exact exchange, and the final method is HSE06+D4.

On the structure relaxed in HSE06+D4, polymorph S47 (96 atoms, P1, 23.022 Å³ an atom). The gaps are between the points of a coarse k-mesh, and so are upper limits
method and order        E (eV)         gap (eV)  net moment (μB)  moments (μB)
HSE06+D4, lowest order  -213587.52489  1.931     6.0              Fe +2.30,+2.30 Co +0.00,+0.00

The lowest order's own cell after that relaxation, and its moments over 0.3 μB, polymorph S47
a =  -6.2992  -0.0071   0.0343  (Å; length 6.299)
b =   1.3024  10.0906 -14.6497  (Å; length 17.836)
c =  -2.2744 -13.9409 -14.5336  (Å; length 20.267)
element  fractional position   moment (μB)
Fe       0.7813 0.3558 0.1236  +2.30
Fe       0.7813 0.8558 0.6237  +2.30

### Limits

An order is the lowest only among the collinear ones that were tried, and on the one state of the open shells that they started from. Any temperature is for classical spins with fitted couplings. For an open f shell that isn't half filled, those leave out the shell's large anisotropy, and the temperature is no prediction.

## Charges and bonding of Cs16ScGaFeCoH28 in polymorph S47

It is one ordered structure, in space group P1.

Bader's analysis divides space at the surfaces across which the electron density has no gradient, so that each nucleus has a basin. The basins were found in the density of all electrons, rebuilt from the projector-augmented waves, with the weights of Yu and Trinkle in critic2. The smooth valence density was then added up in them, since a grid can't resolve the cusps at the nuclei.

The cell has 48 atoms, and these vectors in Å, which fix the axes x, y and z and all fractional coordinates: a₁ = (6.2719, -0.0111, -0.0015); a₂ = (1.7458, 11.9886, -0.0017); a₃ = (0.5538, 1.9769, 14.4597). The density is that of r²SCAN+rVV10 in VASP at 600 eV, on a 3×2×2 mesh of k-points, and is tabulated on a grid of 108×216×250 points. A Hubbard U − J of 1.5 eV on the d shell of Fe is added, as calculated in VASP for this composition, chosen within the range tried to match HSE06's moment, and the structure is kept as it was relaxed, without a U and with the relaxation's own spins. The spins are parallel, as in the relaxation, which need not be the lowest order.

```
       N       E                     dE             d eps       ncg     rms          rms(c)
DAV:   1     0.312086159638E+04    0.31209E+04   -0.88024E+04  5520   0.153E+03
DAV:   2     0.203189459577E+03   -0.29177E+04   -0.27404E+04  8184   0.687E+02
DAV:   3    -0.539828022340E+03   -0.74302E+03   -0.70723E+03 10080   0.391E+02
DAV:   4    -0.653554644414E+03   -0.11373E+03   -0.11205E+03 10208   0.180E+02
DAV:   5    -0.665662222245E+03   -0.12108E+02   -0.11966E+02 10176   0.669E+01
DAV:   6    -0.667295701198E+03   -0.16335E+01   -0.16135E+01 10208   0.241E+01    0.451E+01
DAV:   7    -0.595013585706E+03    0.72282E+02   -0.11240E+02  9288   0.109E+02    0.275E+01
DAV:   8    -0.589035498400E+03    0.59781E+01   -0.17260E+01 10160   0.612E+01    0.229E+01
DAV:   9    -0.581422381483E+03    0.76131E+01   -0.40785E+01  9368   0.287E+01    0.204E+01
DAV:  10    -0.581218227362E+03    0.20415E+00   -0.15674E+01  9800   0.216E+01    0.119E+01
DAV:  11    -0.581355539195E+03   -0.13731E+00   -0.16494E+00  9736   0.124E+01    0.921E+00
DAV:  12    -0.581573891490E+03   -0.21835E+00   -0.60063E-01  9528   0.106E+01    0.622E+00
DAV:  13    -0.581404427648E+03    0.16946E+00   -0.55226E-01  9144   0.696E+00    0.208E+00
DAV:  14    -0.581421838560E+03   -0.17411E-01   -0.25700E-01 10144   0.412E+00    0.110E+00
DAV:  15    -0.581423947955E+03   -0.21094E-02   -0.33078E-02  9768   0.924E-01    0.950E-01
DAV:  16    -0.581424522325E+03   -0.57437E-03   -0.78491E-03  9776   0.720E-01    0.916E-01
DAV:  17    -0.581423664342E+03    0.85798E-03   -0.45231E-03  9856   0.449E-01    0.706E-01
DAV:  18    -0.581422122266E+03    0.15421E-02   -0.70701E-03  9344   0.958E-01    0.283E-01
DAV:  19    -0.581422264297E+03   -0.14203E-03   -0.31127E-03  9456   0.374E-01    0.187E-01
DAV:  20    -0.581422282867E+03   -0.18571E-04   -0.69824E-04  9352   0.176E-01    0.160E-01
DAV:  21    -0.581422318602E+03   -0.35735E-04   -0.29570E-04  7568   0.121E-01    0.154E-01
DAV:  22    -0.581422499360E+03   -0.18076E-03   -0.17116E-03  8512   0.319E-01    0.102E-01
DAV:  23    -0.581422718064E+03   -0.21870E-03   -0.97744E-04  8536   0.209E-01    0.108E-01
DAV:  24    -0.581422789832E+03   -0.71767E-04   -0.18361E-04  6640   0.773E-02    0.912E-02
DAV:  25    -0.581423000585E+03   -0.21075E-03   -0.54133E-04  6312   0.176E-01    0.671E-02
DAV:  26    -0.581423266538E+03   -0.26595E-03   -0.12187E-03  6568   0.252E-01    0.556E-02
DAV:  27    -0.581423419356E+03   -0.15282E-03   -0.52245E-04  7464   0.159E-01    0.612E-02
DAV:  28    -0.581423542088E+03   -0.12273E-03   -0.42012E-04  5992   0.172E-01    0.459E-02
DAV:  29    -0.581423649870E+03   -0.10778E-03   -0.59952E-04  6648   0.175E-01    0.331E-02
DAV:  30    -0.581423769638E+03   -0.11977E-03   -0.14861E-03  6504   0.280E-01    0.280E-02
DAV:  31    -0.581423839676E+03   -0.70037E-04   -0.51677E-04  6584   0.133E-01    0.249E-02
DAV:  32    -0.581423849161E+03   -0.94855E-05   -0.53511E-05  5496   0.508E-02
   1 F= -.58142385E+03 E0= -.58142385E+03  d E =-.104751E-78  mag=     0.9995
```

This is critic2's table, with the atoms in order of atomic number. Volumes are in bohr³, each of 0.14818 Å³. The last column has the valence electrons in each basin, and the columns cp, ncp and mult, which label the sites, aren't used. Nor are Pop and Lap, the sums of the whole density and its Laplacian, which the cusps spoil.

```
* Integrated atomic properties
# Integrable properties 1 to 4
# Id   cp   ncp   Name  Z   mult     Volume            Pop             Lap          electrons
  1    1    1      H    1   --   5.96040191E+01  1.39901756E+00  1.09410559E-02  1.39896201E+00
  2    2    2      H    1   --   1.26896774E+02  1.74634088E+00  6.90131871E-01  1.74625353E+00
  3    3    3      H    1   --   1.03917473E+02  1.43132440E+00 -3.11755717E-02  1.43085747E+00
  4    4    4      H    1   --   6.13279219E+01  1.45905070E+00 -4.03720730E-02  1.45894152E+00
  5    5    5      H    1   --   1.13319203E+02  1.72120788E+00 -7.74762777E-03  1.72122140E+00
  6    6    6      H    1   --   1.49918770E+02  1.76089795E+00 -1.10947677E+00  1.76081447E+00
  7    7    7      H    1   --   1.49020030E+02  1.75782113E+00  3.77163910E-01  1.75782017E+00
  8    8    8      H    1   --   1.45083504E+02  1.75434687E+00  1.91578366E+00  1.75419958E+00
  9    9    9      H    1   --   8.32705192E+01  1.49470957E+00  1.33591582E-01  1.49426633E+00
  10   10   10     H    1   --   8.22360040E+01  1.45455943E+00  5.85503383E-01  1.45401219E+00
  11   11   11     H    1   --   6.34480518E+01  1.40876333E+00 -7.57664182E-03  1.40871135E+00
  12   12   12     H    1   --   1.35571809E+02  1.75254398E+00  2.88924658E-01  1.75246216E+00
  13   13   13     H    1   --   1.24069794E+02  1.74367275E+00 -1.93992107E+00  1.74359623E+00
  14   14   14     H    1   --   8.93175101E+01  1.48536622E+00  2.98965434E-01  1.48493678E+00
  15   15   15     H    1   --   1.05793429E+02  1.68967714E+00  6.67966291E-03  1.68957658E+00
  16   16   16     H    1   --   5.87857255E+01  1.48414240E+00 -1.63302456E-01  1.48412225E+00
  17   17   17     H    1   --   6.67934573E+01  1.50769048E+00 -5.67221578E-01  1.50769009E+00
  18   18   18     H    1   --   9.43697487E+01  1.67792707E+00 -3.82405205E-02  1.67779553E+00
  19   19   19     H    1   --   7.59469446E+01  1.49478969E+00 -3.45504867E-02  1.49483014E+00
  20   20   20     H    1   --   6.70866029E+01  1.44849987E+00  3.27495276E-01  1.44840163E+00
  21   21   21     H    1   --   7.11390088E+01  1.47191000E+00 -2.59063277E-02  1.47180567E+00
  22   22   22     H    1   --   6.43524589E+01  1.39618665E+00  1.44399313E+00  1.39614071E+00
  23   23   23     H    1   --   7.30774819E+01  1.51510209E+00  2.84464629E-01  1.51516055E+00
  24   24   24     H    1   --   7.47599058E+01  1.50397915E+00 -1.24299182E-01  1.50403199E+00
  25   25   25     H    1   --   1.40068724E+02  1.69430691E+00 -1.44010487E-01  1.69418293E+00
  26   26   26     H    1   --   1.36197055E+02  1.75203008E+00  3.17634911E-01  1.75197649E+00
  27   27   27     H    1   --   9.59486513E+01  1.69217380E+00  3.14489714E-01  1.69206693E+00
  28   28   28     H    1   --   8.65713696E+01  1.52771238E+00 -2.43711876E-02  1.52776358E+00
  29   29   29     Sc   21  --   7.57772733E+01  1.86375248E+01  2.47343026E-01  9.19321952E+00
  30   30   30     Fe   26  --   7.92979341E+01  2.45959705E+01  9.33375499E-02  1.52731988E+01
  31   31   31     Co   27  --   7.80513225E+01  2.69159310E+01 -1.63582439E-01  1.66297185E+01
  32   32   32     Ga   31  --   1.15961696E+02  2.89651026E+01  9.22826301E-02  1.19946586E+01
  33   33   33     Cs   55  --   2.71701376E+02  5.26613263E+01 -7.41491570E-01  8.22014430E+00
  34   34   34     Cs   55  --   2.47146059E+02  5.37222176E+01  3.57836124E-02  8.23021440E+00
  35   35   35     Cs   55  --   2.67243917E+02  6.35095771E+01 -2.84664789E+00  8.24508200E+00
  36   36   36     Cs   55  --   2.50207483E+02  5.25639462E+01 -7.46525981E-01  8.22096570E+00
  37   37   37     Cs   55  --   2.62025899E+02  5.24256507E+01  1.11980633E-01  8.21667377E+00
  38   38   38     Cs   55  --   2.57864554E+02  5.26792135E+01  6.46293402E-02  8.25024846E+00
  39   39   39     Cs   55  --   2.64674111E+02  5.30075929E+01 -3.97777110E-01  8.23462884E+00
  40   40   40     Cs   55  --   2.67298762E+02  5.26744326E+01  2.42768953E-01  8.23651542E+00
  41   41   41     Cs   55  --   2.95264983E+02  5.24759661E+01  6.02496985E-01  8.24610855E+00
  42   42   42     Cs   55  --   2.94147853E+02  5.23660970E+01 -3.42640746E-01  8.22323812E+00
  43   43   43     Cs   55  --   2.67896352E+02  5.34168883E+01  2.21382403E-01  8.20992773E+00
  44   44   44     Cs   55  --   2.74789830E+02  5.40859700E+01 -9.44688554E-01  8.22678774E+00
  45   45   45     Cs   55  --   2.76978956E+02  5.63509320E+01  8.44159125E-01  8.23553081E+00
  46   46   46     Cs   55  --   2.88266488E+02  5.25214699E+01 -2.19735016E-02  8.22734910E+00
  47   47   47     Cs   55  --   2.51439612E+02  5.24725640E+01  2.71829227E-01  8.23198730E+00
  48   48   48     Cs   55  --   2.55232283E+02  5.27086897E+01  6.39743409E-01  8.23120164E+00
------------------------------------------------------------------------------------------------
  Sum                            7.33915869E+03  1.00298281E+03 -1.06979980E-11  2.29000000E+02
```

critic2 took 26.1 s, reading the grids included, with 16 threads (AMD EPYC).

The basins hold 229.000 of the cell's 229 valence electrons, and fill 1087.55 of its 1087.55 Å³. An atom's charge is the valence count that the calculation gives it, less the electrons N in its basin. Its radius is that of a sphere of the basin's volume.

The moments are sums of VASP's spin density in soft-edged spheres round the atoms, as large as can be without overlapping (radii Fe 0.72 Å). They miss the spin between the spheres, so they can lie below VASP's projected moments.

| Site | Atoms | Fractional position | Valence | N | Charge (e) | Volume (Å³) | Radius (Å) | Moment in a sphere (μB) |
| --- | --- | --- | --- | --- | --- | --- | --- | --- |
| Cs1 | 1 | 0.663 0.767 0.364 | 9 | 8.220 | +0.780 | 40.26 | 2.13 | 0.00 |
| Cs2 | 1 | 0.025 0.750 0.840 | 9 | 8.230 | +0.770 | 36.62 | 2.06 | 0.00 |
| Cs3 | 1 | 0.489 0.662 0.156 | 9 | 8.245 | +0.755 | 39.60 | 2.11 | 0.00 |
| Cs4 | 1 | 0.636 0.678 0.664 | 9 | 8.221 | +0.779 | 37.08 | 2.07 | 0.00 |
| Cs5 | 1 | 0.069 0.499 0.041 | 9 | 8.217 | +0.783 | 38.83 | 2.10 | 0.00 |
| Cs6 | 1 | 0.266 0.969 0.673 | 9 | 8.250 | +0.750 | 38.21 | 2.09 | 0.00 |
| Cs7 | 1 | 0.142 0.469 0.343 | 9 | 8.235 | +0.765 | 39.22 | 2.11 | 0.00 |
| Cs8 | 1 | 0.516 0.915 0.932 | 9 | 8.236 | +0.764 | 39.61 | 2.11 | 0.00 |
| Cs9 | 1 | 0.928 0.923 0.134 | 9 | 8.246 | +0.754 | 43.75 | 2.19 | 0.00 |
| Cs10 | 1 | 0.682 0.285 0.242 | 9 | 8.223 | +0.777 | 43.59 | 2.18 | 0.00 |
| Cs11 | 1 | 0.173 0.421 0.712 | 9 | 8.210 | +0.790 | 39.70 | 2.12 | 0.00 |
| Cs12 | 1 | 0.269 0.064 0.333 | 9 | 8.227 | +0.773 | 40.72 | 2.13 | 0.00 |
| Cs13 | 1 | 0.776 0.166 0.772 | 9 | 8.236 | +0.764 | 41.04 | 2.14 | 0.00 |
| Cs14 | 1 | 0.206 0.186 0.021 | 9 | 8.227 | +0.773 | 42.72 | 2.17 | 0.00 |
| Cs15 | 1 | 0.669 0.395 0.526 | 9 | 8.232 | +0.768 | 37.26 | 2.07 | 0.00 |
| Cs16 | 1 | 0.757 0.054 0.512 | 9 | 8.231 | +0.769 | 37.82 | 2.08 | 0.00 |
| Sc | 1 | 0.643 0.408 0.894 | 11 | 9.193 | +1.807 | 11.23 | 1.39 | 0.00 |
| Ga | 1 | 0.143 0.695 0.521 | 13 | 11.995 | +1.005 | 17.18 | 1.60 | 0.00 |
| Fe | 1 | 0.216 0.232 0.526 | 16 | 15.273 | +0.727 | 11.75 | 1.41 | +0.89 |
| Co | 1 | 0.552 0.616 0.919 | 17 | 16.630 | +0.370 | 11.57 | 1.40 | 0.00 |
| H1 | 1 | 0.522 0.720 0.846 | 1 | 1.399 | -0.399 | 8.83 | 1.28 | 0.00 |
| H2 | 1 | 0.629 0.510 0.326 | 1 | 1.746 | -0.746 | 18.80 | 1.65 | 0.00 |
| H3 | 1 | 0.087 0.802 0.446 | 1 | 1.431 | -0.431 | 15.40 | 1.54 | 0.00 |
| H4 | 1 | 0.757 0.565 0.867 | 1 | 1.459 | -0.459 | 9.09 | 1.29 | 0.00 |
| H5 | 1 | 0.487 0.864 0.522 | 1 | 1.721 | -0.721 | 16.79 | 1.59 | 0.00 |
| H6 | 1 | 0.423 0.928 0.141 | 1 | 1.761 | -0.761 | 22.22 | 1.74 | 0.00 |
| H7 | 1 | 0.029 0.985 0.918 | 1 | 1.758 | -0.758 | 22.08 | 1.74 | 0.00 |
| H8 | 1 | 0.985 0.678 0.184 | 1 | 1.754 | -0.754 | 21.50 | 1.72 | 0.00 |
| H9 | 1 | 0.964 0.612 0.516 | 1 | 1.494 | -0.494 | 12.34 | 1.43 | 0.00 |
| H10 | 1 | 0.371 0.625 0.504 | 1 | 1.454 | -0.454 | 12.19 | 1.43 | 0.00 |
| H11 | 1 | 0.694 0.678 0.972 | 1 | 1.409 | -0.409 | 9.40 | 1.31 | 0.00 |
| H12 | 1 | 0.177 0.298 0.192 | 1 | 1.752 | -0.752 | 20.09 | 1.69 | 0.00 |
| H13 | 1 | 0.734 0.931 0.728 | 1 | 1.744 | -0.744 | 18.39 | 1.64 | 0.00 |
| H14 | 1 | 0.128 0.723 0.626 | 1 | 1.485 | -0.485 | 13.24 | 1.47 | 0.00 |
| H15 | 1 | 0.431 0.309 0.871 | 1 | 1.690 | -0.690 | 15.68 | 1.55 | 0.00 |
| H16 | 1 | 0.250 0.102 0.517 | 1 | 1.484 | -0.484 | 8.71 | 1.28 | -0.01 |
| H17 | 1 | 0.181 0.365 0.528 | 1 | 1.508 | -0.508 | 9.90 | 1.33 | -0.01 |
| H18 | 1 | 0.948 0.350 0.884 | 1 | 1.678 | -0.678 | 13.98 | 1.49 | 0.00 |
| H19 | 1 | 0.030 0.253 0.448 | 1 | 1.495 | -0.495 | 11.25 | 1.39 | -0.01 |
| H20 | 1 | 0.576 0.515 0.999 | 1 | 1.448 | -0.448 | 9.94 | 1.33 | 0.00 |
| H21 | 1 | 0.403 0.554 0.865 | 1 | 1.472 | -0.472 | 10.54 | 1.36 | 0.00 |
| H22 | 1 | 0.359 0.673 0.970 | 1 | 1.396 | -0.396 | 9.54 | 1.32 | 0.00 |
| H23 | 1 | 0.029 0.206 0.602 | 1 | 1.515 | -0.515 | 10.83 | 1.37 | -0.01 |
| H24 | 1 | 0.401 0.253 0.446 | 1 | 1.504 | -0.504 | 11.08 | 1.38 | -0.01 |
| H25 | 1 | 0.679 0.302 0.015 | 1 | 1.694 | -0.694 | 20.76 | 1.70 | 0.00 |
| H26 | 1 | 0.790 0.028 0.303 | 1 | 1.752 | -0.752 | 20.18 | 1.69 | 0.00 |
| H27 | 1 | 0.667 0.419 0.754 | 1 | 1.692 | -0.692 | 14.22 | 1.50 | 0.00 |
| H28 | 1 | 0.402 0.207 0.606 | 1 | 1.528 | -0.528 | 12.83 | 1.45 | -0.01 |

For an error bar the charges were found again in r²SCAN+U with lighter settings: 500 eV, a 2×1×1 mesh, a grid of 90×180×216 points and no rVV10.

```
* Integrated atomic properties
# Integrable properties 1 to 4
# Id   cp   ncp   Name  Z   mult     Volume            Pop             Lap          electrons
  1    1    1      H    1   --   5.97057393E+01  1.39842907E+00 -2.16704674E-01  1.39848353E+00
  2    2    2      H    1   --   1.27111644E+02  1.75267448E+00  4.90129251E-01  1.75262027E+00
  3    3    3      H    1   --   1.03640379E+02  1.42784524E+00 -2.19159102E-02  1.42715956E+00
  4    4    4      H    1   --   6.11572996E+01  1.45598176E+00  2.70085701E-01  1.45600124E+00
  5    5    5      H    1   --   1.13332068E+02  1.72192950E+00  2.34090109E-01  1.72188799E+00
  6    6    6      H    1   --   1.50268463E+02  1.76801715E+00 -2.64436901E-01  1.76816416E+00
  7    7    7      H    1   --   1.49314084E+02  1.76303079E+00  1.22962792E-01  1.76306517E+00
  8    8    8      H    1   --   1.45375142E+02  1.76017493E+00  6.33659539E-01  1.76030500E+00
  9    9    9      H    1   --   8.31438226E+01  1.49096560E+00 -8.43368373E-02  1.49033563E+00
  10   10   10     H    1   --   8.19976906E+01  1.45033584E+00  2.26548038E-01  1.44965249E+00
  11   11   11     H    1   --   6.33549991E+01  1.40630608E+00  8.32240519E-03  1.40636672E+00
  12   12   12     H    1   --   1.35970778E+02  1.75738437E+00 -3.30191953E-01  1.75731183E+00
  13   13   13     H    1   --   1.24297969E+02  1.74774096E+00 -5.09803824E-01  1.74763544E+00
  14   14   14     H    1   --   8.93961717E+01  1.48405876E+00  2.77262767E-01  1.48342630E+00
  15   15   15     H    1   --   1.05681637E+02  1.68927187E+00 -1.68487153E-02  1.68932238E+00
  16   16   16     H    1   --   5.88220904E+01  1.48373901E+00 -6.31761620E-02  1.48381235E+00
  17   17   17     H    1   --   6.67382819E+01  1.50612176E+00  5.52936427E-01  1.50621728E+00
  18   18   18     H    1   --   9.43715460E+01  1.67807478E+00  1.00619029E-01  1.67813729E+00
  19   19   19     H    1   --   7.58157415E+01  1.49374580E+00 -6.00383331E-02  1.49373784E+00
  20   20   20     H    1   --   6.69827895E+01  1.44752763E+00  4.69575601E-02  1.44756547E+00
  21   21   21     H    1   --   7.11214056E+01  1.47000560E+00 -7.86559810E-04  1.47003115E+00
  22   22   22     H    1   --   6.43204666E+01  1.39348284E+00  6.10948890E-01  1.39356272E+00
  23   23   23     H    1   --   7.30050041E+01  1.51430024E+00 -3.45177299E-01  1.51389574E+00
  24   24   24     H    1   --   7.48519599E+01  1.50391014E+00 -1.32443999E-02  1.50353933E+00
  25   25   25     H    1   --   1.40212113E+02  1.69674537E+00  6.19894843E-02  1.69683909E+00
  26   26   26     H    1   --   1.36496967E+02  1.75823002E+00 -4.53024311E-01  1.75825627E+00
  27   27   27     H    1   --   9.61532578E+01  1.69605372E+00 -1.00118426E+00  1.69609852E+00
  28   28   28     H    1   --   8.65211461E+01  1.52753015E+00  5.91241973E-02  1.52752329E+00
  29   29   29     Sc   21  --   7.59343461E+01  1.89173586E+01  3.85219624E-01  9.19159066E+00
  30   30   30     Fe   26  --   7.94371042E+01  2.40394033E+01  7.07503555E-02  1.52844618E+01
  31   31   31     Co   27  --   7.82745765E+01  2.56661176E+01  9.20159585E-02  1.66442776E+01
  32   32   32     Ga   31  --   1.16396976E+02  2.92760555E+01 -1.71052253E-01  1.20084333E+01
  33   33   33     Cs   55  --   2.71772244E+02  5.28084842E+01 -8.46587635E-01  8.21635547E+00
  34   34   34     Cs   55  --   2.47008892E+02  5.26587423E+01 -7.59678445E-01  8.22873726E+00
  35   35   35     Cs   55  --   2.67205704E+02  5.46007537E+01 -7.87466305E-01  8.24172907E+00
  36   36   36     Cs   55  --   2.50145918E+02  5.26313326E+01  3.76702647E-01  8.21780661E+00
  37   37   37     Cs   55  --   2.61890864E+02  5.71509012E+01  4.21423055E-01  8.21424685E+00
  38   38   38     Cs   55  --   2.57688690E+02  5.24917430E+01  2.12980211E-01  8.24646130E+00
  39   39   39     Cs   55  --   2.64493817E+02  5.24571022E+01  5.23723859E-01  8.23007295E+00
  40   40   40     Cs   55  --   2.67216873E+02  5.16027029E+01  1.73415440E-01  8.23398009E+00
  41   41   41     Cs   55  --   2.95144664E+02  5.27737250E+01 -6.86501548E-01  8.24138240E+00
  42   42   42     Cs   55  --   2.93660864E+02  5.14589390E+01  4.14369997E-01  8.21557163E+00
  43   43   43     Cs   55  --   2.67933282E+02  5.18187631E+01  1.94427654E-01  8.20662950E+00
  44   44   44     Cs   55  --   2.74528038E+02  5.28820918E+01  1.11051405E+00  8.22188659E+00
  45   45   45     Cs   55  --   2.76985185E+02  5.70871489E+01  2.22253230E-01  8.23325341E+00
  46   46   46     Cs   55  --   2.87945933E+02  5.13220638E+01 -5.40992989E-01  8.22462243E+00
  47   47   47     Cs   55  --   2.51255486E+02  5.34482166E+01 -2.84530013E-01  8.22925626E+00
  48   48   48     Cs   55  --   2.55078580E+02  5.24465813E+01 -4.35752946E-01  8.22829214E+00
------------------------------------------------------------------------------------------------
  Sum                            7.33915869E+03  9.91781840E+02  9.48435774E-12  2.29000001E+02
```

critic2 took 17.5 s, reading the grids included, with 16 threads (AMD EPYC).

Then they were found with those settings in the hybrid HSE06, with no U.

```
       N       E                     dE             d eps       ncg     rms          rms(c)
DAV:   1    -0.195476140925E+03   -0.19548E+03   -0.55306E+00  2040   0.156E+01    0.346E+01
DAV:   2    -0.195552065069E+03   -0.75924E-01   -0.53622E-01  2360   0.530E+00    0.406E+01
DAV:   3    -0.195552137711E+03   -0.72643E-04   -0.50319E-02  2192   0.143E+00    0.322E+01
DAV:   4    -0.195550598689E+03    0.15390E-02   -0.16009E-02  2000   0.875E-01    0.256E+01
DAV:   5    -0.195550567394E+03    0.31296E-04   -0.55574E-03  1424   0.553E-01    0.193E+01
DAV:   6    -0.195550776099E+03   -0.20871E-03   -0.30054E-03  1384   0.519E-01    0.146E+01
DAV:   7    -0.195551047391E+03   -0.27129E-03   -0.19165E-03  1216   0.432E-01    0.110E+01
DAV:   8    -0.195551327779E+03   -0.28039E-03   -0.16383E-03  1176   0.453E-01    0.832E+00
DAV:   9    -0.195551528637E+03   -0.20086E-03   -0.76358E-04   968   0.389E-01    0.631E+00
DAV:  10    -0.195551693051E+03   -0.16441E-03   -0.77572E-04   928   0.421E-01    0.480E+00
DAV:  11    -0.195551845195E+03   -0.15214E-03   -0.82994E-04   872   0.361E-01    0.366E+00
DAV:  12    -0.195551982027E+03   -0.13683E-03   -0.80982E-04   904   0.384E-01    0.281E+00
DAV:  13    -0.195552086723E+03   -0.10470E-03   -0.55152E-04   792   0.330E-01    0.217E+00
DAV:  14    -0.195552180744E+03   -0.94021E-04   -0.63112E-04   824   0.343E-01
   1 F= -.19555218E+03 E0= -.19555218E+03  d E =-.223645E-28  mag=     1.0000
```

```
* Integrated atomic properties
# Integrable properties 1 to 4
# Id   cp   ncp   Name  Z   mult     Volume            Pop             Lap          electrons
  1    1    1      H    1   --   5.99423664E+01  1.39934205E+00 -1.54910884E-01  1.39917941E+00
  2    2    2      H    1   --   1.27446018E+02  1.74886092E+00  3.27258354E-01  1.74881965E+00
  3    3    3      H    1   --   1.04533666E+02  1.43550929E+00 -7.70095010E-03  1.43508438E+00
  4    4    4      H    1   --   6.12137764E+01  1.45705848E+00  2.65045269E-01  1.45693330E+00
  5    5    5      H    1   --   1.13664358E+02  1.72040317E+00  2.69902204E-01  1.72017478E+00
  6    6    6      H    1   --   1.50579894E+02  1.76427924E+00 -2.11864417E-01  1.76429274E+00
  7    7    7      H    1   --   1.49774840E+02  1.75972653E+00  9.91595548E-02  1.75977900E+00
  8    8    8      H    1   --   1.45683277E+02  1.75705373E+00  5.53243502E-01  1.75693283E+00
  9    9    9      H    1   --   8.37075061E+01  1.49663651E+00 -7.41436817E-02  1.49614375E+00
  10   10   10     H    1   --   8.26318664E+01  1.45708084E+00  2.10174362E-01  1.45653390E+00
  11   11   11     H    1   --   6.36384607E+01  1.40877894E+00  3.37874354E-03  1.40860078E+00
  12   12   12     H    1   --   1.36277223E+02  1.75323587E+00 -2.98059293E-01  1.75331891E+00
  13   13   13     H    1   --   1.24702450E+02  1.74434900E+00 -3.77804790E-01  1.74417008E+00
  14   14   14     H    1   --   9.00490950E+01  1.49071489E+00  2.74763933E-01  1.49027579E+00
  15   15   15     H    1   --   1.05791637E+02  1.69175316E+00 -1.67142851E-02  1.69204886E+00
  16   16   16     H    1   --   5.87474673E+01  1.47754233E+00 -2.68707199E-02  1.47724614E+00
  17   17   17     H    1   --   6.66843534E+01  1.49981675E+00  5.44959560E-01  1.49949270E+00
  18   18   18     H    1   --   9.45815625E+01  1.68175223E+00  1.02737449E-01  1.68188676E+00
  19   19   19     H    1   --   7.56292535E+01  1.48644046E+00 -6.16361191E-02  1.48614083E+00
  20   20   20     H    1   --   6.69508997E+01  1.44717937E+00  5.71149250E-02  1.44713097E+00
  21   21   21     H    1   --   7.10923762E+01  1.47029483E+00  1.38662009E-03  1.47019410E+00
  22   22   22     H    1   --   6.45737620E+01  1.39511102E+00  6.31790661E-01  1.39495598E+00
  23   23   23     H    1   --   7.28921030E+01  1.50660317E+00 -3.29362042E-01  1.50649989E+00
  24   24   24     H    1   --   7.47230010E+01  1.49632195E+00 -1.68298298E-02  1.49621338E+00
  25   25   25     H    1   --   1.40239810E+02  1.70004601E+00 -2.27103828E-03  1.70052645E+00
  26   26   26     H    1   --   1.36793700E+02  1.75440235E+00 -4.82087690E-01  1.75435305E+00
  27   27   27     H    1   --   9.63420406E+01  1.69717744E+00 -1.09659573E+00  1.69725324E+00
  28   28   28     H    1   --   8.63169359E+01  1.52031375E+00  6.38813380E-02  1.52001502E+00
  29   29   29     Sc   21  --   7.56751239E+01  1.88804231E+01  4.01139204E-01  9.15552647E+00
  30   30   30     Fe   26  --   8.10786471E+01  2.40883557E+01  8.83860507E-02  1.53326887E+01
  31   31   31     Co   27  --   7.85978298E+01  2.56854492E+01  9.93746122E-02  1.66633391E+01
  32   32   32     Ga   31  --   1.14474875E+02  2.92450569E+01 -2.26505498E-01  1.19781750E+01
  33   33   33     Cs   55  --   2.71296488E+02  5.28104353E+01 -7.19245437E-01  8.21833293E+00
  34   34   34     Cs   55  --   2.46663021E+02  5.26583270E+01 -7.73613390E-01  8.22807055E+00
  35   35   35     Cs   55  --   2.66835759E+02  5.46033068E+01 -7.55277264E-01  8.24379390E+00
  36   36   36     Cs   55  --   2.49668238E+02  5.26328652E+01  3.70622167E-01  8.21946386E+00
  37   37   37     Cs   55  --   2.61300244E+02  5.71506080E+01  4.23331761E-01  8.21372200E+00
  38   38   38     Cs   55  --   2.57196225E+02  5.24916293E+01  2.14279385E-01  8.24627892E+00
  39   39   39     Cs   55  --   2.64057815E+02  5.24595485E+01  5.36102063E-01  8.23244332E+00
  40   40   40     Cs   55  --   2.66786391E+02  5.16046925E+01  1.25047823E-01  8.23562431E+00
  41   41   41     Cs   55  --   2.95142996E+02  5.27783470E+01 -6.44615052E-01  8.24585613E+00
  42   42   42     Cs   55  --   2.93612684E+02  5.14612361E+01  3.99481418E-01  8.21845934E+00
  43   43   43     Cs   55  --   2.67561572E+02  5.18200083E+01  1.87185111E-01  8.20841940E+00
  44   44   44     Cs   55  --   2.74068974E+02  5.28848510E+01  1.08119087E+00  8.22433484E+00
  45   45   45     Cs   55  --   2.76788205E+02  5.70896486E+01  8.13217346E-02  8.23622634E+00
  46   46   46     Cs   55  --   2.87654842E+02  5.13233231E+01 -5.31436392E-01  8.22669650E+00
  47   47   47     Cs   55  --   2.50845378E+02  5.34480476E+01 -1.58626268E-01  8.22912854E+00
  48   48   48     Cs   55  --   2.54649681E+02  5.24479667E+01 -4.46087904E-01  8.22922453E+00
------------------------------------------------------------------------------------------------
  Sum                            7.33915869E+03  9.91781910E+02  2.78366219E-12  2.29000001E+02
```

The error bar is the root of the sum of the squares of the two changes in each element's mean. It covers the settings and the choice between these two functionals, and not the choice of how to divide space.

| Element | First run (e) | Lighter settings (e) | HSE06 (e) | ± |
| --- | --- | --- | --- | --- |
| Cs | +0.770 | +0.773 | +0.772 | 0.004 |
| Sc | +1.807 | +1.808 | +1.845 | 0.036 |
| Ga | +1.005 | +0.992 | +1.022 | 0.033 |
| Fe | +0.727 | +0.716 | +0.667 | 0.050 |
| Co | +0.370 | +0.356 | +0.337 | 0.024 |
| H | -0.579 | -0.580 | -0.579 | 0.001 |

Hirshfeld's rule divides space otherwise. It shares the density at each point among the atoms in proportion to their free, neutral densities, and usually gives smaller charges. Here it was applied to the smooth valence density of the first run.

```
* Integrated atomic properties
# Integrable properties 1 to 4
# Id   cp   ncp   Name  Z   mult     Volume            Pop             Lap          electrons
  1    1    1      H    1   --   4.01863768E+01  1.14190874E+00  3.10085976E-01  1.14205527E+00
  2    2    2      H    1   --   6.73545858E+01  1.31322487E+00 -3.78554867E-01  1.31191970E+00
  3    3    3      H    1   --   5.74823676E+01  1.10768172E+00  1.18613491E-01  1.10082364E+00
  4    4    4      H    1   --   3.75797445E+01  1.12025418E+00  2.71139984E-01  1.12049132E+00
  5    5    5      H    1   --   6.25511364E+01  1.31018517E+00 -3.54150183E-01  1.30862869E+00
  6    6    6      H    1   --   7.30468812E+01  1.30624178E+00 -4.06908910E-01  1.30530849E+00
  7    7    7      H    1   --   7.19461515E+01  1.30176971E+00 -4.05753136E-01  1.30082762E+00
  8    8    8      H    1   --   7.10159147E+01  1.31002081E+00 -3.93926196E-01  1.30888778E+00
  9    9    9      H    1   --   5.07907545E+01  1.14002103E+00  7.51414968E-02  1.13361927E+00
  10   10   10     H    1   --   5.07943669E+01  1.12615712E+00  1.34287731E-01  1.11911274E+00
  11   11   11     H    1   --   4.10924363E+01  1.13994754E+00  3.06467055E-01  1.14011815E+00
  12   12   12     H    1   --   6.98012394E+01  1.31338202E+00 -3.91544359E-01  1.31220365E+00
  13   13   13     H    1   --   6.60419853E+01  1.30047160E+00 -3.84519297E-01  1.29919038E+00
  14   14   14     H    1   --   5.17437180E+01  1.12971480E+00  8.02920742E-02  1.12315862E+00
  15   15   15     H    1   --   5.38400105E+01  1.23602870E+00 -2.60663590E-01  1.23438970E+00
  16   16   16     H    1   --   3.95307186E+01  1.17753709E+00  2.15732610E-01  1.17740687E+00
  17   17   17     H    1   --   4.26197560E+01  1.17928850E+00  1.55800066E-01  1.17957347E+00
  18   18   18     H    1   --   5.18592579E+01  1.23060631E+00 -2.43009587E-01  1.22897052E+00
  19   19   19     H    1   --   4.52278835E+01  1.15896380E+00  1.14457738E-01  1.15948993E+00
  20   20   20     H    1   --   3.97797747E+01  1.11566089E+00  2.66150663E-01  1.11606866E+00
  21   21   21     H    1   --   4.06491828E+01  1.11337655E+00  2.25237805E-01  1.11382865E+00
  22   22   22     H    1   --   4.14622264E+01  1.14092141E+00  3.15195398E-01  1.14112133E+00
  23   23   23     H    1   --   4.40217801E+01  1.17243832E+00  1.17543966E-01  1.17290471E+00
  24   24   24     H    1   --   4.50099651E+01  1.16305989E+00  1.04872437E-01  1.16356464E+00
  25   25   25     H    1   --   6.31741574E+01  1.21489401E+00 -3.26785185E-01  1.21401824E+00
  26   26   26     H    1   --   6.98140416E+01  1.31410439E+00 -3.86995465E-01  1.31293392E+00
  27   27   27     H    1   --   5.27873400E+01  1.22939670E+00 -2.86159120E-01  1.22801176E+00
  28   28   28     H    1   --   4.77021902E+01  1.16440336E+00  5.94915840E-02  1.16496268E+00
  29   29   29     Sc   21  --   2.03971215E+02  2.01685134E+01  7.12945246E-01  1.07247173E+01
  30   30   30     Fe   26  --   1.37993091E+02  2.55136528E+01 -1.97494864E+00  1.61751576E+01
  31   31   31     Co   27  --   1.19673855E+02  2.75154633E+01 -2.88243526E+00  1.72133643E+01
  32   32   32     Ga   31  --   1.83049195E+02  2.97947642E+01 -1.21939074E+00  1.28486425E+01
  33   33   33     Cs   55  --   3.39259599E+02  5.30942643E+01  4.57545234E-01  8.65413444E+00
  34   34   34     Cs   55  --   2.97909120E+02  5.41293419E+01  4.41713398E-01  8.64111807E+00
  35   35   35     Cs   55  --   3.30033870E+02  6.39371869E+01  4.15285413E-01  8.67541628E+00
  36   36   36     Cs   55  --   3.00138887E+02  5.29768049E+01  4.61127817E-01  8.63650274E+00
  37   37   37     Cs   55  --   3.11678590E+02  5.28184067E+01  3.88796565E-01  8.61344464E+00
  38   38   38     Cs   55  --   3.10097544E+02  5.30989928E+01  4.22772385E-01  8.67316399E+00
  39   39   39     Cs   55  --   3.24319492E+02  5.34479917E+01  4.47780496E-01  8.67755349E+00
  40   40   40     Cs   55  --   3.27434971E+02  5.30849763E+01  4.07610860E-01  8.64947185E+00
  41   41   41     Cs   55  --   3.65120702E+02  5.29132206E+01  3.92762669E-01  8.68451566E+00
  42   42   42     Cs   55  --   3.54116506E+02  5.27826792E+01  4.01222833E-01  8.64086977E+00
  43   43   43     Cs   55  --   3.11397842E+02  5.38071935E+01  4.06160720E-01  8.60361875E+00
  44   44   44     Cs   55  --   3.38490301E+02  5.45166027E+01  4.28171714E-01  8.65967955E+00
  45   45   45     Cs   55  --   3.30856616E+02  5.67393492E+01  3.36868953E-01  8.62729132E+00
  46   46   46     Cs   55  --   3.58398107E+02  5.29388247E+01  3.94677174E-01  8.64646769E+00
  47   47   47     Cs   55  --   2.99505276E+02  5.28892445E+01  4.57751034E-01  8.65219883E+00
  48   48   48     Cs   55  --   3.06807968E+02  5.31436785E+01  4.52041953E-01  8.66908053E+00
------------------------------------------------------------------------------------------------
  Sum                            7.33915869E+03  1.00298281E+03 -2.46306597E-09  2.29000000E+02
```

critic2 took 51.9 s, reading the grids included, with 16 threads (AMD EPYC).

| Element | Valence | Mean N | Hirshfeld charge (e) | Bader charge (e) |
| --- | --- | --- | --- | --- |
| Cs | 9 | 8.650 | +0.350 | +0.770 |
| Sc | 11 | 10.725 | +0.275 | +1.807 |
| Ga | 13 | 12.849 | +0.151 | +1.005 |
| Fe | 16 | 16.175 | -0.175 | +0.727 |
| Co | 17 | 17.213 | -0.213 | +0.370 |
| H | 1 | 1.201 | -0.201 | -0.579 |

The nominal charges are oxidation states that were assumed with the composition, and not calculated, so they need not be this structure's. Against them the mean Bader charges are Cs +0.77 for +1 (77%), Sc +1.81 for +3 (60%), Ga +1.01 for +3 (34%), Fe +0.73 for +3 (24%), Co +0.37 for +3 (12%) and H -0.58 for -1 (58%).

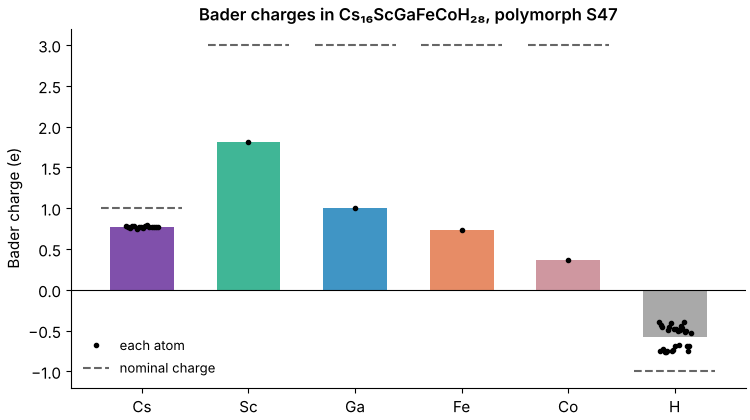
The Bader charge of each atom (dots) and each element's mean (bars), with the assumed nominal charges (dashed).

Neighbours are pairs with no third atom in the sphere that they span, and within 1.2 times either atom's nearest distance, with each distance scaled by the two covalent radii. A contact with under a fifth of the density of the densest one between the same elements is left out, as is one whose line dips twice. Along each pair's straight line the density of all electrons was interpolated, and its least value found. That lies close to the bond critical point of an unbent bond. It is low where closed shells touch, and higher where electrons are shared. Its place divides the distance into two radii.

| Pair | Distance (Å) | In the cell | Least density (e/Å³) | First radius (Å) | Second radius (Å) |
| --- | --- | --- | --- | --- | --- |
| Co–H22 | 1.524 | 1 | 0.801 | 0.94 | 0.58 |
| Co–H1 | 1.528 | 1 | 0.791 | 0.95 | 0.58 |
| Co–H11 | 1.529 | 1 | 0.788 | 0.95 | 0.58 |
| Co–H20 | 1.560 | 1 | 0.721 | 0.95 | 0.61 |
| Co–H4 | 1.564 | 1 | 0.710 | 0.95 | 0.61 |
| Co–H21 | 1.575 | 1 | 0.690 | 0.96 | 0.61 |
| Ga–H3 | 1.578 | 1 | 0.768 | 0.96 | 0.62 |
| Ga–H10 | 1.584 | 1 | 0.753 | 0.97 | 0.62 |
| Ga–H14 | 1.606 | 1 | 0.713 | 0.98 | 0.63 |
| Ga–H9 | 1.619 | 1 | 0.699 | 0.97 | 0.65 |
| Fe–H16 | 1.579 | 1 | 0.718 | 0.98 | 0.60 |
| Fe–H17 | 1.606 | 1 | 0.669 | 0.98 | 0.63 |
| Fe–H19 | 1.621 | 1 | 0.649 | 0.99 | 0.63 |
| Fe–H23 | 1.623 | 1 | 0.631 | 0.99 | 0.63 |
| Fe–H24 | 1.629 | 1 | 0.630 | 0.99 | 0.64 |
| Fe–H28 | 1.651 | 1 | 0.599 | 1.01 | 0.64 |
| Sc–H18 | 1.949 | 1 | 0.399 | 1.15 | 0.80 |
| Sc–H15 | 1.975 | 1 | 0.375 | 1.15 | 0.83 |
| Sc–H25 | 2.037 | 1 | 0.330 | 1.18 | 0.86 |
| Sc–H27 | 2.041 | 1 | 0.324 | 1.18 | 0.86 |
| Sc–H4 | 2.110 | 1 | 0.270 | 1.18 | 0.93 |
| Sc–H20 | 2.130 | 1 | 0.262 | 1.19 | 0.94 |
| Sc–H21 | 2.161 | 1 | 0.247 | 1.21 | 0.95 |
| Sc–Co | 2.576 | 1 | 0.285 | 1.18 | 1.39 |
| Cs6–H16 | 2.599 | 1 | 0.153 | 1.59 | 1.01 |
| Cs12–H16 | 2.773 | 1 | 0.111 | 1.69 | 1.08 |
| Cs4–H1 | 2.816 | 1 | 0.101 | 1.72 | 1.10 |
| Cs7–H17 | 2.817 | 1 | 0.105 | 1.69 | 1.13 |
| Cs8–H1 | 2.827 | 1 | 0.100 | 1.70 | 1.13 |
| Cs1–H5 | 2.841 | 1 | 0.114 | 1.70 | 1.14 |
| Cs11–H17 | 2.846 | 1 | 0.101 | 1.71 | 1.14 |
| Cs2–H22 | 2.847 | 1 | 0.099 | 1.71 | 1.14 |
| Cs3–H22 | 2.847 | 1 | 0.099 | 1.71 | 1.14 |
| Cs6–H5 | 2.910 | 1 | 0.101 | 1.72 | 1.19 |
| Cs14–H15 | 2.910 | 1 | 0.090 | 1.75 | 1.16 |
| Cs4–H5 | 2.914 | 1 | 0.103 | 1.72 | 1.19 |
| Cs13–H23 | 2.918 | 1 | 0.088 | 1.75 | 1.17 |
| Cs8–H11 | 2.919 | 1 | 0.089 | 1.75 | 1.17 |
| Cs2–H11 | 2.920 | 1 | 0.089 | 1.75 | 1.17 |
| Cs11–H18 | 2.921 | 1 | 0.088 | 1.75 | 1.17 |
| Cs3–H11 | 2.927 | 1 | 0.087 | 1.76 | 1.17 |
| Cs9–H8 | 2.928 | 1 | 0.098 | 1.73 | 1.20 |
| Cs15–H19 | 2.940 | 1 | 0.087 | 1.76 | 1.18 |
| Cs15–H24 | 2.947 | 1 | 0.086 | 1.74 | 1.21 |
| Cs11–H15 | 2.949 | 1 | 0.085 | 1.74 | 1.21 |
| Cs3–H2 | 2.958 | 1 | 0.095 | 1.75 | 1.21 |
| Cs2–H4 | 2.962 | 1 | 0.080 | 1.78 | 1.18 |
| Cs14–H18 | 2.971 | 1 | 0.081 | 1.78 | 1.19 |
| Cs9–H26 | 2.977 | 1 | 0.090 | 1.76 | 1.22 |
| Cs2–H13 | 2.984 | 1 | 0.090 | 1.76 | 1.22 |
| Cs14–H12 | 2.992 | 1 | 0.090 | 1.77 | 1.23 |
| Cs7–H19 | 3.002 | 1 | 0.080 | 1.77 | 1.23 |
| Cs13–H27 | 3.020 | 1 | 0.084 | 1.78 | 1.24 |
| Cs13–H15 | 3.024 | 1 | 0.083 | 1.78 | 1.24 |
| Cs6–H13 | 3.027 | 1 | 0.084 | 1.79 | 1.24 |
| Cs16–H5 | 3.032 | 1 | 0.083 | 1.79 | 1.24 |
| Cs5–H22 | 3.034 | 1 | 0.073 | 1.79 | 1.24 |
| Cs4–H9 | 3.046 | 1 | 0.071 | 1.83 | 1.22 |
| Cs5–H11 | 3.057 | 1 | 0.070 | 1.80 | 1.25 |
| Cs13–H13 | 3.057 | 1 | 0.082 | 1.80 | 1.25 |
| Cs1–H3 | 3.058 | 1 | 0.065 | 1.83 | 1.22 |
| Cs8–H7 | 3.058 | 1 | 0.081 | 1.77 | 1.28 |
| Cs15–H2 | 3.064 | 1 | 0.078 | 1.81 | 1.26 |
| Cs5–H12 | 3.065 | 1 | 0.081 | 1.78 | 1.29 |
| Cs3–H20 | 3.080 | 1 | 0.069 | 1.82 | 1.26 |
| Cs15–H28 | 3.082 | 1 | 0.072 | 1.79 | 1.29 |
| Cs2–H1 | 3.090 | 1 | 0.071 | 1.82 | 1.27 |
| Cs15–H23 | 3.092 | 1 | 0.071 | 1.79 | 1.30 |
| Cs6–H23 | 3.095 | 1 | 0.074 | 1.80 | 1.30 |
| Cs16–H28 | 3.096 | 1 | 0.069 | 1.83 | 1.27 |
| Cs2–H21 | 3.101 | 1 | 0.066 | 1.83 | 1.27 |
| Cs7–H24 | 3.102 | 1 | 0.070 | 1.80 | 1.30 |
| Cs8–H6 | 3.107 | 1 | 0.077 | 1.80 | 1.30 |
| Cs10–H26 | 3.107 | 1 | 0.075 | 1.80 | 1.30 |
| Cs10–H2 | 3.110 | 1 | 0.075 | 1.80 | 1.31 |
| Cs16–H26 | 3.110 | 1 | 0.073 | 1.80 | 1.31 |
| Cs4–H10 | 3.112 | 1 | 0.062 | 1.84 | 1.28 |
| Cs16–H24 | 3.114 | 1 | 0.067 | 1.81 | 1.31 |
| Cs15–H10 | 3.116 | 1 | 0.053 | 1.90 | 1.22 |
| Cs9–H6 | 3.118 | 1 | 0.073 | 1.81 | 1.31 |
| Cs15–H17 | 3.133 | 1 | 0.068 | 1.82 | 1.32 |
| Cs16–H23 | 3.135 | 1 | 0.065 | 1.85 | 1.29 |
| Cs13–H7 | 3.137 | 1 | 0.068 | 1.82 | 1.32 |
| Cs6–H28 | 3.140 | 1 | 0.069 | 1.82 | 1.32 |
| Cs5–H20 | 3.148 | 1 | 0.063 | 1.83 | 1.32 |
| Cs3–H8 | 3.155 | 1 | 0.070 | 1.83 | 1.33 |
| Cs12–H26 | 3.155 | 1 | 0.069 | 1.83 | 1.33 |
| Cs4–H4 | 3.159 | 1 | 0.061 | 1.86 | 1.30 |
| Cs9–H6 | 3.159 | 1 | 0.068 | 1.83 | 1.33 |
| Cs7–H2 | 3.162 | 1 | 0.069 | 1.83 | 1.33 |
| Cs3–H6 | 3.168 | 1 | 0.069 | 1.84 | 1.33 |
| Cs16–H19 | 3.169 | 1 | 0.061 | 1.84 | 1.33 |
| Cs1–H9 | 3.178 | 1 | 0.056 | 1.88 | 1.30 |
| Cs15–H17 | 3.178 | 1 | 0.064 | 1.84 | 1.33 |
| Cs11–H27 | 3.179 | 1 | 0.062 | 1.84 | 1.34 |
| Cs1–H10 | 3.180 | 1 | 0.049 | 1.88 | 1.30 |
| Cs5–H8 | 3.182 | 1 | 0.066 | 1.85 | 1.34 |
| Cs10–H12 | 3.183 | 1 | 0.066 | 1.85 | 1.34 |
| Cs8–H22 | 3.186 | 1 | 0.062 | 1.85 | 1.34 |
| Cs3–H8 | 3.188 | 1 | 0.065 | 1.85 | 1.34 |
| Cs12–H19 | 3.191 | 1 | 0.060 | 1.85 | 1.34 |
| Cs9–H7 | 3.192 | 1 | 0.065 | 1.85 | 1.34 |
| Cs7–H2 | 3.197 | 1 | 0.064 | 1.85 | 1.34 |
| Cs4–H27 | 3.205 | 1 | 0.059 | 1.86 | 1.35 |
| Cs7–H12 | 3.205 | 1 | 0.062 | 1.86 | 1.35 |
| Cs5–H4 | 3.208 | 1 | 0.059 | 1.86 | 1.35 |
| Cs2–H7 | 3.211 | 1 | 0.063 | 1.86 | 1.35 |
| Cs11–H27 | 3.212 | 1 | 0.058 | 1.86 | 1.35 |
| Cs4–H14 | 3.213 | 1 | 0.053 | 1.86 | 1.35 |
| Cs12–H24 | 3.217 | 1 | 0.059 | 1.87 | 1.35 |
| Cs4–H14 | 3.225 | 1 | 0.053 | 1.87 | 1.35 |
| Cs2–H14 | 3.229 | 1 | 0.045 | 1.94 | 1.29 |
| Cs8–H13 | 3.231 | 1 | 0.064 | 1.84 | 1.39 |
| Cs5–H20 | 3.246 | 1 | 0.053 | 1.88 | 1.36 |
| Cs10–H12 | 3.255 | 1 | 0.059 | 1.86 | 1.40 |
| Cs12–H26 | 3.257 | 1 | 0.059 | 1.89 | 1.37 |
| Cs12–H12 | 3.258 | 1 | 0.057 | 1.86 | 1.40 |
| Cs7–H8 | 3.262 | 1 | 0.058 | 1.89 | 1.37 |
| Cs1–H2 | 3.275 | 1 | 0.058 | 1.87 | 1.41 |
| Cs10–H25 | 3.295 | 1 | 0.047 | 1.91 | 1.38 |
| Cs16–H13 | 3.302 | 1 | 0.054 | 1.88 | 1.42 |
| Cs5–H21 | 3.308 | 1 | 0.050 | 1.89 | 1.42 |
| Cs11–H28 | 3.322 | 1 | 0.050 | 1.89 | 1.43 |
| Cs7–H9 | 3.324 | 1 | 0.041 | 1.96 | 1.36 |
| Cs1–H26 | 3.358 | 1 | 0.050 | 1.91 | 1.44 |
| Cs14–H7 | 3.373 | 1 | 0.050 | 1.92 | 1.45 |
| Cs6–H14 | 3.390 | 1 | 0.035 | 2.00 | 1.39 |
| Cs15–H9 | 3.412 | 1 | 0.033 | 2.01 | 1.40 |
| Cs8–H7 | 3.435 | 1 | 0.046 | 1.96 | 1.48 |
| Cs1–H8 | 3.462 | 1 | 0.045 | 1.97 | 1.49 |
| Cs4–H13 | 3.467 | 1 | 0.042 | 1.94 | 1.53 |
| Cs6–H13 | 3.483 | 1 | 0.043 | 1.99 | 1.50 |
| Cs12–H6 | 3.487 | 1 | 0.040 | 1.99 | 1.50 |
| Cs14–H6 | 3.489 | 1 | 0.043 | 1.95 | 1.54 |
| Cs1–Cs3 | 3.718 | 1 | 0.059 | 1.86 | 1.86 |
| Cs2–Cs6 | 3.792 | 1 | 0.053 | 1.90 | 1.90 |
| Cs14–Cs5 | 3.814 | 1 | 0.046 | 1.91 | 1.91 |
| Cs2–Cs8 | 3.818 | 1 | 0.045 | 1.91 | 1.91 |
| Cs2–Cs4 | 3.875 | 1 | 0.041 | 1.94 | 1.94 |
| Cs2–Cs5 | 3.911 | 1 | 0.039 | 1.96 | 1.96 |
| Cs14–Cs8 | 3.933 | 1 | 0.038 | 1.97 | 1.97 |
| Cs4–Cs6 | 3.950 | 1 | 0.035 | 1.98 | 1.98 |
| Cs16–Cs6 | 3.965 | 1 | 0.033 | 1.98 | 1.98 |
| Cs16–Cs6 | 3.969 | 1 | 0.035 | 1.98 | 1.98 |
| Cs13–Cs6 | 3.978 | 1 | 0.035 | 1.99 | 1.99 |
| Cs14–Cs9 | 3.981 | 1 | 0.035 | 1.99 | 1.99 |
| Cs8–Cs9 | 4.008 | 1 | 0.032 | 2.00 | 2.00 |
| Cs15–Cs7 | 4.027 | 1 | 0.030 | 2.01 | 2.01 |
| Cs3–Cs5 | 4.043 | 1 | 0.030 | 2.02 | 2.02 |
| Cs1–Cs9 | 4.045 | 1 | 0.029 | 2.02 | 2.02 |
| Cs1–Cs12 | 4.046 | 1 | 0.029 | 2.02 | 2.02 |
| Cs10–Cs12 | 4.050 | 1 | 0.029 | 2.02 | 2.02 |
| Cs11–Cs15 | 4.052 | 1 | 0.030 | 2.03 | 2.03 |
| Cs12–Cs16 | 4.065 | 1 | 0.028 | 2.03 | 2.03 |
| Cs13–Cs8 | 4.067 | 1 | 0.029 | 2.03 | 2.03 |
| Cs12–Cs16 | 4.070 | 1 | 0.028 | 2.04 | 2.04 |
| Cs6–Cs8 | 4.087 | 1 | 0.029 | 2.04 | 2.04 |
| Cs3–Cs7 | 4.115 | 1 | 0.028 | 2.06 | 2.06 |
| Cs15–Cs16 | 4.124 | 1 | 0.025 | 2.06 | 2.06 |
| Cs10–Cs7 | 4.125 | 1 | 0.025 | 2.06 | 2.06 |
| Cs15–Cs4 | 4.191 | 1 | 0.024 | 2.10 | 2.10 |
| Cs11–Cs13 | 4.215 | 1 | 0.021 | 2.11 | 2.11 |
| Cs13–Cs15 | 4.230 | 1 | 0.022 | 2.12 | 2.12 |
| Cs13–Cs16 | 4.231 | 1 | 0.022 | 2.12 | 2.12 |
| Cs11–Cs4 | 4.259 | 1 | 0.021 | 2.13 | 2.13 |
| Cs10–Cs7 | 4.297 | 1 | 0.019 | 2.15 | 2.15 |
| Cs10–Cs12 | 4.363 | 1 | 0.018 | 2.18 | 2.18 |
| Cs1–Cs7 | 4.393 | 1 | 0.016 | 2.20 | 2.20 |
| Cs5–Cs7 | 4.411 | 1 | 0.018 | 2.21 | 2.21 |

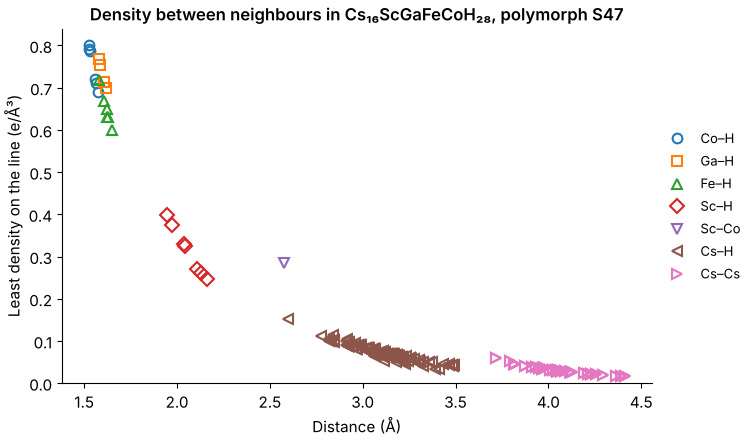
The least electron density on the straight line between each pair of neighbours, against their distance.

This is the density in e/Å³ along the densest contact of each pair of elements, against the share of the way from the first atom to the second.

| Share | Co–H, 1.52 Å | Ga–H, 1.58 Å | Fe–H, 1.58 Å | Sc–H, 1.95 Å | Sc–Co, 2.58 Å | Cs–H, 2.60 Å | Cs–Cs, 3.72 Å |
| --- | --- | --- | --- | --- | --- | --- | --- |
| 0.15 | 35.9 | 66.9 | 30.4 | 12.9 | 7.39 | 29.3 | 6.5 |
| 0.20 | 24.3 | 39.8 | 20.8 | 7.65 | 4.79 | 9.17 | 1.98 |
| 0.25 | 15.9 | 20 | 13.8 | 5.63 | 2.47 | 3.24 | 1.04 |
| 0.30 | 9.18 | 9.41 | 8.07 | 3.61 | 1.16 | 1.7 | 0.553 |
| 0.35 | 5.03 | 4.51 | 4.46 | 2.13 | 0.569 | 1.07 | 0.278 |
| 0.40 | 2.81 | 2.34 | 2.49 | 1.23 | 0.346 | 0.681 | 0.138 |
| 0.45 | 1.69 | 1.39 | 1.49 | 0.74 | 0.286 | 0.424 | 0.0762 |
| 0.50 | 1.15 | 0.986 | 1.01 | 0.506 | 0.298 | 0.27 | 0.059 |
| 0.55 | 0.901 | 0.817 | 0.793 | 0.414 | 0.352 | 0.186 | 0.0765 |
| 0.60 | 0.809 | 0.768 | 0.721 | 0.401 | 0.464 | 0.154 | 0.139 |
| 0.65 | 0.81 | 0.788 | 0.734 | 0.435 | 0.708 | 0.162 | 0.28 |
| 0.70 | 0.877 | 0.864 | 0.81 | 0.509 | 1.31 | 0.205 | 0.558 |
| 0.75 | 1 | 0.987 | 0.942 | 0.632 | 2.96 | 0.287 | 1.05 |
| 0.80 | 1.18 | 1.16 | 1.13 | 0.814 | 7.67 | 0.431 | 2 |
| 0.85 | 1.42 | 1.39 | 1.38 | 1.07 | 19.6 | 0.677 | 6.51 |

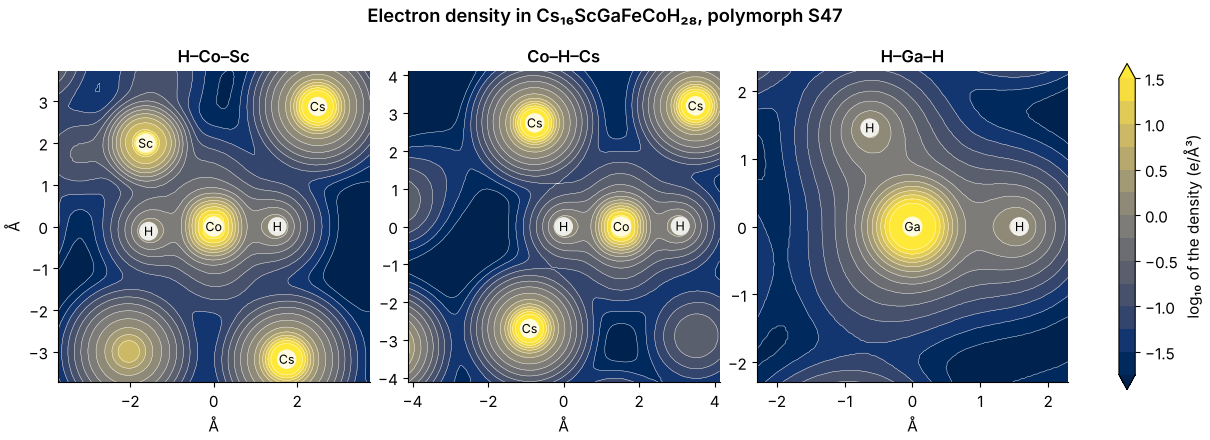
The density of all electrons in planes through H–Co–Sc, Co–H–Cs and H–Ga–H, with contours a quarter of a decade apart. Atoms within 0.35 Å of a plane are labelled.

The electron localisation function, ELF, is near 1 where electrons pair, 0.5 in a uniform gas, and near 0 between closed shells. It was found from the smooth valence orbitals, as the mean of the two spins', on a grid of 40×80×90 points, so it is only qualitative near a nucleus, and means nothing inside the cores. These are its values along the same lines.

| Share | Co–H | Ga–H | Fe–H | Sc–H | Sc–Co | Cs–H | Cs–Cs |
| --- | --- | --- | --- | --- | --- | --- | --- |
| 0.25 | 0.58 | 0.02 | 0.61 | 0.86 | 0.78 | 0.86 | 0.90 |
| 0.30 | 0.49 | 0.06 | 0.54 | 0.85 | 0.53 | 0.89 | 0.87 |
| 0.35 | 0.37 | 0.12 | 0.42 | 0.79 | 0.24 | 0.89 | 0.77 |
| 0.40 | 0.25 | 0.18 | 0.29 | 0.61 | 0.10 | 0.84 | 0.44 |
| 0.45 | 0.17 | 0.23 | 0.18 | 0.41 | 0.12 | 0.71 | 0.09 |
| 0.50 | 0.14 | 0.27 | 0.14 | 0.27 | 0.20 | 0.43 | 0.03 |
| 0.55 | 0.18 | 0.35 | 0.18 | 0.28 | 0.27 | 0.19 | 0.09 |
| 0.60 | 0.31 | 0.52 | 0.32 | 0.46 | 0.28 | 0.12 | 0.46 |
| 0.65 | 0.55 | 0.75 | 0.55 | 0.75 | 0.28 | 0.21 | 0.79 |
| 0.70 | 0.80 | 0.92 | 0.80 | 0.95 | 0.34 | 0.56 | 0.88 |
| 0.75 | 0.94 | 0.98 | 0.95 | 0.99 | 0.45 | 0.89 | 0.91 |

| Pair | Mean ELF where the density is least |
| --- | --- |
| Co–H | 0.35 |
| Ga–H | 0.55 |
| Fe–H | 0.37 |
| Sc–H | 0.28 |
| Sc–Co | 0.13 |
| Cs–H | 0.07 |
| Cs–Cs | 0.01 |

Its maxima above 0.6 that lie over 0.45 Å from every nucleus mark bonding pairs, lone pairs, or the closed outer shell of an anion or a cation. One this close to a heavy atom can lie inside its core. In a void with almost no density the function is unreliable. Those over 0.5 Å beyond the nearest atom's covalent radius aren't listed. This is the highest beside each site.

| Nearest site | ELF | Fractional position | Distance (Å) | Next nearest | Its distance (Å) |
| --- | --- | --- | --- | --- | --- |
| Cs6 | 0.92 | 0.375 0.000 0.644 | 0.88 | H16 | 2.20 |
| Cs8 | 0.92 | 0.425 0.875 0.967 | 0.89 | H22 | 2.53 |
| Cs3 | 0.92 | 0.475 0.688 0.211 | 0.90 | H2 | 2.63 |
| Cs14 | 0.92 | 0.200 0.262 0.022 | 0.92 | H12 | 2.58 |
| Cs5 | 0.92 | 0.050 0.562 0.000 | 0.90 | H11 | 2.47 |
| Cs9 | 0.92 | 0.900 0.888 0.189 | 0.88 | H8 | 2.53 |
| Cs11 | 0.92 | 0.175 0.450 0.767 | 0.92 | H18 | 2.48 |
| Cs2 | 0.92 | 0.125 0.788 0.811 | 0.89 | H1 | 2.55 |
| Cs12 | 0.91 | 0.150 0.100 0.356 | 0.88 | H19 | 2.46 |
| Cs10 | 0.91 | 0.775 0.275 0.289 | 0.89 | H19 | 2.84 |
| Cs13 | 0.91 | 0.875 0.112 0.756 | 0.89 | H13 | 2.57 |
| Cs7 | 0.91 | 0.250 0.412 0.356 | 0.90 | H24 | 2.29 |
| Cs15 | 0.91 | 0.700 0.325 0.556 | 0.89 | H23 | 2.41 |
| Cs1 | 0.91 | 0.650 0.712 0.411 | 0.89 | H10 | 2.44 |
| Cs4 | 0.91 | 0.525 0.725 0.678 | 0.87 | H1 | 2.45 |
| Cs16 | 0.91 | 0.750 0.125 0.489 | 0.88 | H19 | 2.50 |
| Sc | 0.89 | 0.550 0.425 0.900 | 0.60 | H21 | 1.72 |
| Fe | 0.69 | 0.225 0.212 0.556 | 0.47 | H28 | 1.34 |

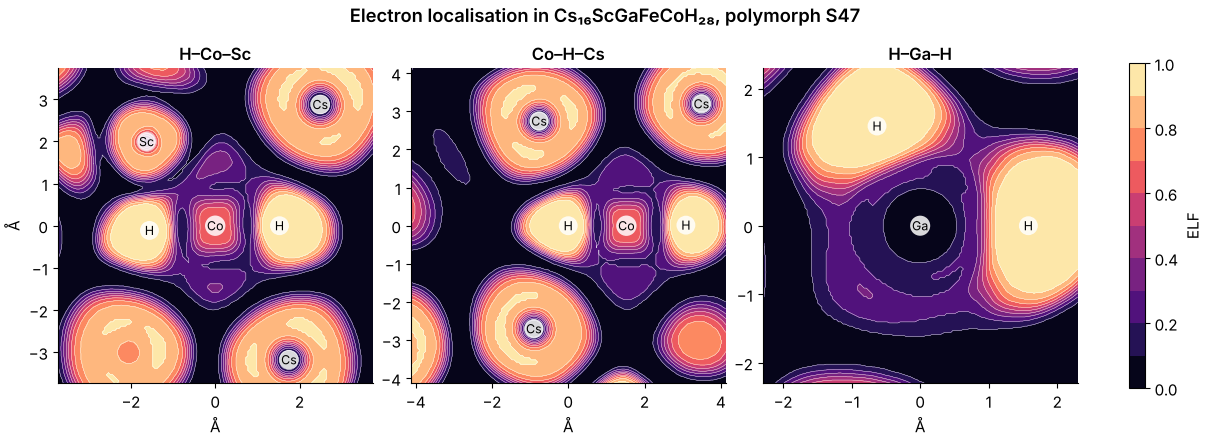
The electron localisation function of the valence electrons in planes through H–Co–Sc, Co–H–Cs and H–Ga–H. Atoms within 0.35 Å of a plane are labelled, and values inside their cores mean nothing. Any specks or ragged edges where the density is low are numerical noise.

VASP averages an electron's electrostatic energy in the smooth density over a small sphere round each nucleus. Between atoms of one element, a lower energy tends to bind the core electrons more tightly. It isn't a core level, which also feels exchange and correlation, and the true shape of the atom's own shells inside its sphere. So calculated core levels can split by more or less. These are VASP's values in eV, with the atoms in order of atomic number.

```
 average (electrostatic) potential at core
       1 -32.9183       2 -30.5226       3 -33.8211       4 -33.1895       5 -30.2831
       6 -30.8527       7 -31.0040       8 -30.6576       9 -33.6749      10 -33.8996
      11 -32.9584      12 -30.7010      13 -30.7130      14 -33.9801      15 -31.7238
      16 -31.8936      17 -31.6599      18 -31.7116      19 -31.7209      20 -33.2025
      21 -33.0870      22 -32.9240      23 -31.8027      24 -31.6722      25 -31.4958
      26 -30.5989      27 -31.5602      28 -31.6940      29-105.5082      30 -92.1693
      31 -93.4966      32-119.0158      33 -77.0736      34 -77.0511      35 -76.8527
      36 -77.0203      37 -77.0301      38 -76.8352      39 -76.4719      40 -77.3612
      41 -77.0419      42 -77.0203      43 -76.9066      44 -76.7096      45 -77.0644
      46 -77.1692      47 -76.4967      48 -76.3669
```

| Site | Energy at the core (eV) | Below the element's mean (eV) | Madelung potential of the Bader charges (V) | Of the nominal charges (V) |
| --- | --- | --- | --- | --- |
| Cs1 | -77.074 | +0.17 | -5.82 | -8.10 |
| Cs2 | -77.051 | +0.15 | -5.85 | -7.97 |
| Cs3 | -76.853 | -0.05 | -5.89 | -8.40 |
| Cs4 | -77.020 | +0.12 | -5.78 | -7.35 |
| Cs5 | -77.030 | +0.13 | -5.89 | -7.44 |
| Cs6 | -76.835 | -0.07 | -6.11 | -8.59 |
| Cs7 | -76.472 | -0.43 | -6.57 | -9.09 |
| Cs8 | -77.361 | +0.46 | -5.32 | -7.71 |
| Cs9 | -77.042 | +0.14 | -5.56 | -8.20 |
| Cs10 | -77.020 | +0.12 | -6.08 | -8.72 |
| Cs11 | -76.907 | 0.00 | -6.16 | -7.63 |
| Cs12 | -76.710 | -0.19 | -6.50 | -9.30 |
| Cs13 | -77.064 | +0.16 | -5.73 | -7.82 |
| Cs14 | -77.169 | +0.26 | -5.53 | -7.62 |
| Cs15 | -76.497 | -0.41 | -6.76 | -9.22 |
| Cs16 | -76.367 | -0.54 | -7.00 | -9.71 |
| Sc | -105.508 | 0.00 | -18.22 | -27.11 |
| Ga | -119.016 | 0.00 | -12.45 | -31.48 |
| Fe | -92.169 | 0.00 | -15.47 | -39.00 |
| Co | -93.497 | 0.00 | -10.21 | -36.58 |
| H1 | -32.918 | +0.92 | +2.40 | +13.78 |
| H2 | -30.523 | -1.47 | +5.78 | +6.98 |
| H3 | -33.821 | +1.82 | +5.10 | +14.65 |
| H4 | -33.190 | +1.19 | +4.38 | +17.08 |
| H5 | -30.283 | -1.71 | +5.19 | +7.03 |
| H6 | -30.853 | -1.14 | +6.33 | +7.51 |
| H7 | -31.004 | -0.99 | +6.49 | +7.91 |
| H8 | -30.658 | -1.34 | +6.01 | +7.25 |
| H9 | -33.675 | +1.68 | +6.12 | +15.16 |
| H10 | -33.900 | +1.90 | +5.68 | +15.30 |
| H11 | -32.958 | +0.96 | +2.42 | +13.59 |
| H12 | -30.701 | -1.30 | +6.03 | +7.31 |
| H13 | -30.713 | -1.28 | +5.99 | +7.43 |
| H14 | -33.980 | +1.98 | +6.24 | +15.72 |
| H15 | -31.724 | -0.27 | +7.48 | +11.88 |
| H16 | -31.894 | -0.10 | +2.59 | +11.34 |
| H17 | -31.660 | -0.34 | +3.02 | +11.81 |
| H18 | -31.712 | -0.29 | +7.37 | +11.95 |
| H19 | -31.721 | -0.28 | +2.45 | +10.57 |
| H20 | -33.203 | +1.21 | +4.15 | +16.78 |
| H21 | -33.087 | +1.09 | +4.31 | +16.73 |
| H22 | -32.924 | +0.93 | +2.27 | +13.60 |
| H23 | -31.803 | -0.19 | +3.14 | +11.63 |
| H24 | -31.672 | -0.33 | +2.55 | +10.62 |
| H25 | -31.496 | -0.50 | +6.85 | +10.69 |
| H26 | -30.599 | -1.40 | +5.80 | +6.73 |
| H27 | -31.560 | -0.44 | +7.30 | +11.66 |
| H28 | -31.694 | -0.30 | +2.97 | +11.12 |

The Madelung potentials are Ewald sums over point charges at the other nuclei. A higher one binds electrons more tightly, but it leaves out the atom's own charge and the shapes of its neighbours, so it need not follow small shifts. Their energy, E = ½ Σ qV, is -2.28 eV per atom with the Bader charges and -8.95 with the nominal ones.

## Inelastic neutron scattering of polymorph S47

The phonons here are calculated in the learned interatomic potential that was used for the structure search.

A neutron that creates a phonon loses that phonon's energy, so the scattering at each momentum transfer Q maps the spectrum. For one mode of angular frequency ω and eigenvector e, the strength is |Σ b·exp(−Q·U·Q/2)·(Q·e)/√m|²·(n + 1)·ħ/(2ω). Σ runs over the primitive cell's N atoms, b is the natural element's coherent scattering length in pymatgen's table, U the atom's mean square displacement, m its mass and n the mode's occupation. The dynamical matrix is taken at Q with the atoms' positions in its phases, so e already holds the phase factor through which the atoms interfere. S(Q, E) is the sum of the strengths in an energy bin, averaged over the directions of Q, and divided by N and by the bin's width. Modes under 0.1 THz are left out.

### Polymorph S47

The phonons are the learned potential's, from a supercell of 240 atoms. In each of 40 shells of Q, 0.25 1/Å thick, 100 vectors were drawn at random. The table gives S(Q, E) in thousandths of fm² per meV and atom, averaged over ranges of Q in 1/Å. Empty rows are skipped. Below the optical modes the scattering comes from few of the vectors, and is the least sure. Warming fills the low modes, but its thermal factor also weakens every one-phonon line, so the warm spectrum can lie under the cold one at high energies.

| Energy (meV) | 20 K, Q 0 to 2 | 20 K, Q 2 to 4 | 20 K, Q 4 to 6 | 20 K, Q 6 to 8 | 20 K, Q 8 to 10 | 300 K, Q 2 to 10 |
| --- | --- | --- | --- | --- | --- | --- |
| 0.0 to 2.6 | 6.0 | 38.7 | 88.1 | 142.7 | 187.2 | 305.1 |
| 2.6 to 5.2 | 11.6 | 77.5 | 164.0 | 284.9 | 387.3 | 346.8 |
| 5.2 to 7.8 | 7.4 | 56.0 | 116.6 | 204.9 | 272.2 | 178.9 |
| 7.8 to 10.4 | 3.4 | 26.9 | 56.8 | 98.6 | 129.9 | 70.9 |
| 10.4 to 13.0 | 0.6 | 6.8 | 12.0 | 21.4 | 24.8 | 12.1 |
| 13.0 to 15.6 | 1.6 | 21.7 | 46.6 | 78.4 | 100.2 | 53.0 |
| 15.6 to 18.1 | 1.3 | 19.4 | 29.2 | 62.8 | 73.6 | 38.1 |
| 18.1 to 20.7 | 0.9 | 11.5 | 22.1 | 36.3 | 48.3 | 23.1 |
| 20.7 to 23.3 | 2.9 | 26.5 | 42.8 | 44.3 | 41.8 | 20.0 |
| 33.7 to 36.3 | 0.5 | 3.9 | 8.8 | 13.7 | 19.8 | 5.8 |
| 36.3 to 38.9 | 0.7 | 7.3 | 10.9 | 10.2 | 6.4 | 4.0 |
| 38.9 to 41.5 | 0.8 | 9.7 | 16.1 | 13.4 | 9.2 | 5.7 |
| 41.5 to 44.1 | 1.6 | 22.6 | 35.3 | 32.8 | 23.4 | 13.5 |
| 44.1 to 46.7 | 1.9 | 10.5 | 15.2 | 12.7 | 6.9 | 5.0 |
| 46.7 to 49.2 | 3.5 | 34.3 | 48.3 | 48.8 | 33.2 | 20.6 |
| 49.2 to 51.8 | 4.0 | 38.0 | 58.8 | 53.9 | 35.4 | 21.3 |
| 51.8 to 54.4 | 3.6 | 19.0 | 29.9 | 26.2 | 13.8 | 10.6 |
| 54.4 to 57.0 | 3.0 | 17.6 | 27.7 | 23.1 | 13.7 | 9.7 |
| 57.0 to 59.6 | 3.2 | 18.1 | 28.6 | 24.9 | 14.2 | 10.1 |
| 59.6 to 62.2 | 2.2 | 12.0 | 18.5 | 15.3 | 9.1 | 6.6 |
| 62.2 to 64.8 | 2.8 | 19.3 | 32.6 | 28.9 | 18.4 | 12.2 |
| 64.8 to 67.4 | 3.1 | 19.7 | 31.6 | 29.2 | 18.2 | 11.6 |
| 67.4 to 70.0 | 3.5 | 25.7 | 42.1 | 43.1 | 29.7 | 16.4 |
| 70.0 to 72.6 | 3.0 | 18.9 | 30.3 | 28.3 | 18.8 | 11.6 |
| 72.6 to 75.2 | 2.3 | 15.3 | 23.3 | 22.9 | 14.7 | 9.1 |
| 75.2 to 77.8 | 2.9 | 18.7 | 31.4 | 32.8 | 23.5 | 12.5 |
| 77.8 to 80.3 | 1.9 | 8.9 | 16.1 | 14.9 | 10.1 | 6.0 |
| 80.3 to 82.9 | 2.8 | 12.2 | 22.1 | 19.5 | 14.4 | 8.3 |
| 82.9 to 85.5 | 2.4 | 10.8 | 17.7 | 17.6 | 11.8 | 6.9 |
| 85.5 to 88.1 | 0.6 | 3.0 | 5.3 | 4.6 | 2.9 | 1.8 |
| 88.1 to 90.7 | 3.1 | 12.4 | 21.7 | 20.3 | 13.6 | 6.8 |
| 90.7 to 93.3 | 3.6 | 17.3 | 30.5 | 30.5 | 22.2 | 10.4 |
| 93.3 to 95.9 | 4.1 | 16.7 | 28.1 | 29.1 | 19.6 | 9.4 |
| 95.9 to 98.5 | 2.1 | 9.8 | 18.1 | 18.9 | 13.9 | 6.4 |
| 98.5 to 101.1 | 3.7 | 13.5 | 26.5 | 29.3 | 21.5 | 9.8 |
| 101.1 to 103.7 | 2.7 | 10.1 | 18.1 | 19.6 | 13.3 | 5.8 |
| 103.7 to 106.3 | 2.4 | 9.7 | 17.6 | 19.4 | 14.2 | 5.8 |
| 106.3 to 108.9 | 1.9 | 8.1 | 18.5 | 19.0 | 16.5 | 6.8 |
| 108.9 to 111.4 | 0.3 | 1.5 | 2.4 | 3.3 | 2.3 | 1.0 |
| 111.4 to 114.0 | 1.1 | 5.0 | 10.4 | 11.4 | 10.0 | 4.2 |
| 116.6 to 119.2 | 1.0 | 4.6 | 10.0 | 11.2 | 9.6 | 3.9 |
| 119.2 to 121.8 | 1.3 | 5.1 | 10.5 | 11.7 | 10.0 | 4.3 |
| 121.8 to 124.4 | 0.6 | 4.4 | 7.4 | 9.1 | 7.3 | 3.3 |
| 124.4 to 127.0 | 0.9 | 4.5 | 8.9 | 10.9 | 9.4 | 3.7 |
| 129.6 to 132.2 | 0.5 | 4.2 | 7.7 | 8.5 | 6.4 | 2.8 |
| 132.2 to 134.8 | 0.4 | 1.5 | 3.7 | 4.8 | 3.3 | 1.5 |
| 134.8 to 137.4 | 0.6 | 2.3 | 5.1 | 5.9 | 5.1 | 2.0 |
| 145.1 to 147.7 | 0.0 | 0.6 | 1.2 | 1.4 | 1.1 | 0.5 |
| 147.7 to 150.3 | 0.1 | 1.1 | 2.0 | 2.6 | 2.0 | 0.8 |
| 150.3 to 152.9 | 0.1 | 0.9 | 1.9 | 2.2 | 1.6 | 0.7 |
| 152.9 to 155.5 | 0.2 | 1.0 | 1.7 | 2.0 | 1.4 | 0.6 |
| 160.7 to 163.3 | 0.1 | 0.3 | 0.8 | 0.9 | 0.9 | 0.3 |
| 163.3 to 165.9 | 0.8 | 3.1 | 5.7 | 6.4 | 5.0 | 2.2 |
| 165.9 to 168.5 | 0.4 | 3.3 | 6.3 | 7.7 | 7.4 | 2.7 |
| 168.5 to 171.1 | 0.0 | 0.0 | 0.0 | 0.0 | 0.1 | 0.0 |
| 173.6 to 176.2 | 0.4 | 3.0 | 6.4 | 7.9 | 6.1 | 2.6 |
| 186.6 to 189.2 | 0.1 | 0.6 | 1.4 | 1.8 | 1.4 | 0.6 |
| 189.2 to 191.8 | 0.7 | 5.1 | 10.8 | 13.5 | 13.8 | 4.8 |
| 191.8 to 194.4 | 0.6 | 2.9 | 6.2 | 6.4 | 6.6 | 2.4 |
| 194.4 to 197.0 | 0.3 | 2.9 | 5.9 | 7.6 | 7.0 | 2.7 |
| 197.0 to 199.6 | 0.6 | 2.8 | 5.5 | 6.4 | 5.7 | 2.2 |
| 199.6 to 202.2 | 0.4 | 3.0 | 6.6 | 8.2 | 8.5 | 2.7 |
| 204.7 to 207.3 | 0.1 | 0.6 | 1.0 | 1.1 | 1.1 | 0.3 |
| 207.3 to 209.9 | 0.3 | 2.0 | 4.4 | 4.9 | 4.1 | 1.1 |
| 212.5 to 215.1 | 1.0 | 5.3 | 10.5 | 12.7 | 11.6 | 3.5 |
| 217.7 to 220.3 | 0.7 | 2.5 | 5.9 | 7.5 | 6.4 | 2.4 |
| 220.3 to 222.9 | 0.7 | 2.7 | 6.3 | 6.8 | 6.5 | 2.4 |
| 222.9 to 225.5 | 0.6 | 5.8 | 9.6 | 11.6 | 11.8 | 3.3 |
| 228.1 to 230.7 | 0.8 | 2.2 | 4.4 | 5.1 | 4.6 | 1.1 |

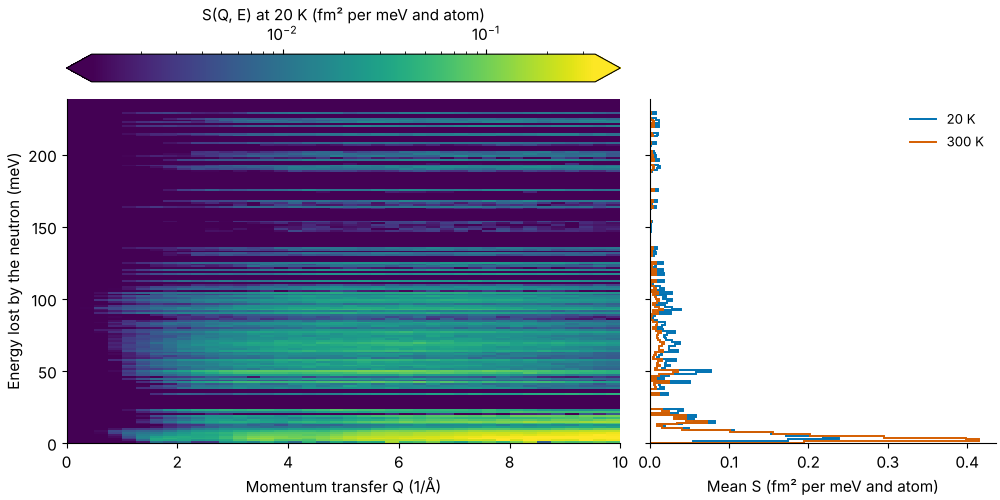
The coherent one-phonon scattering by a powder of S47 at 20 K (left, on a logarithmic scale), and its mean over Q from 2 to 10 1/Å at two temperatures (right). The speckle comes from sampling 100 vectors in each shell of Q.

These are the peaks of the mean spectrum at 20 K. A peak is a bin, 1.30 meV wide, that stands over three combined standard errors above the dip between it and any higher one. The search starts after the first bin that lies wholly above 0.1 THz, and at most the ten highest are listed.

| Energy (meV) | THz | S (fm² per meV and atom) | Standard error of S over ten batches of directions |
| --- | --- | --- | --- |
| 3.2 | 0.78 | 0.2383 | ±0.0015 |
| 14.9 | 3.60 | 0.0827 | ±0.0018 |
| 18.8 | 4.54 | 0.0577 | ±0.0008 |
| 22.7 | 5.48 | 0.0423 | ±0.0006 |
| 42.1 | 10.18 | 0.0510 | ±0.0010 |
| 49.9 | 12.06 | 0.0775 | ±0.0004 |
| 57.7 | 13.94 | 0.0336 | ±0.0006 |
| 64.1 | 15.51 | 0.0351 | ±0.0007 |
| 69.3 | 16.76 | 0.0379 | ±0.0008 |
| 92.7 | 22.40 | 0.0397 | ±0.0006 |

### Limits

As a test, six supercells were drawn from the harmonic phonons' own distribution of displacements, with zero-point motion. This is the rms force that the harmonic constants miss in them, as a share of the whole, at the first of 100, 300 and 600 K where it passes 40%. A large share need not shift an element's mean frequency much.

| T (K) | All atoms of S47 | H | Sc | Fe | Co | Ga | Cs |
| --- | --- | --- | --- | --- | --- | --- | --- |
| 100 | 38% | 37% | 37% | 44% | 34% | 42% | 41% |
| 300 | 43% | 44% | 36% | 40% | 39% | 48% | 48% |

The bars cover the sampling alone. Incoherent scattering, absorption, scattering by several phonons and the modes' widths are left out, as is which Q and E an instrument can reach. In S47 43% of the rms force at 300 K isn't harmonic, so its values at that temperature and above are rough. For Fe in S47 44% of the rms force isn't harmonic at 100 K, so that element's motion is rough from there. No separate long-range electric term is added to the phonons, so the splitting of longitudinal from transverse optical modes is missing at Γ and rough near it. The potential has no spins, and magnetic scattering is left out. Ordinary hydrogen scatters mostly incoherently, so a measured spectrum would follow its own motion instead.

## Powder patterns and thermal motion of polymorph S47

DFT here is VASP in r²SCAN+rVV10.

The phonons here are calculated in the learned interatomic potential that was used for the structure search.

A powder pattern is how a laboratory would recognise the phase. The lines' places follow from the cell by Bragg's law, λ = 2d sin θ, and their strengths from the structure factor F = Σ f·exp(−2π² g·U·g)·exp(2πi g·r), summed over the atoms. Here g is the reciprocal vector of length 1/d, r an atom's place, U its tensor of mean square displacements, and f its scattering strength. For X-rays f starts at the atomic number and falls with sin θ/λ, and for neutrons it's a fixed length, which doesn't grow with the atomic number. Both come from standard tables for neutral, natural atoms. The wavelength is set to λ = 1.5406 Å (copper Kα₁) throughout.

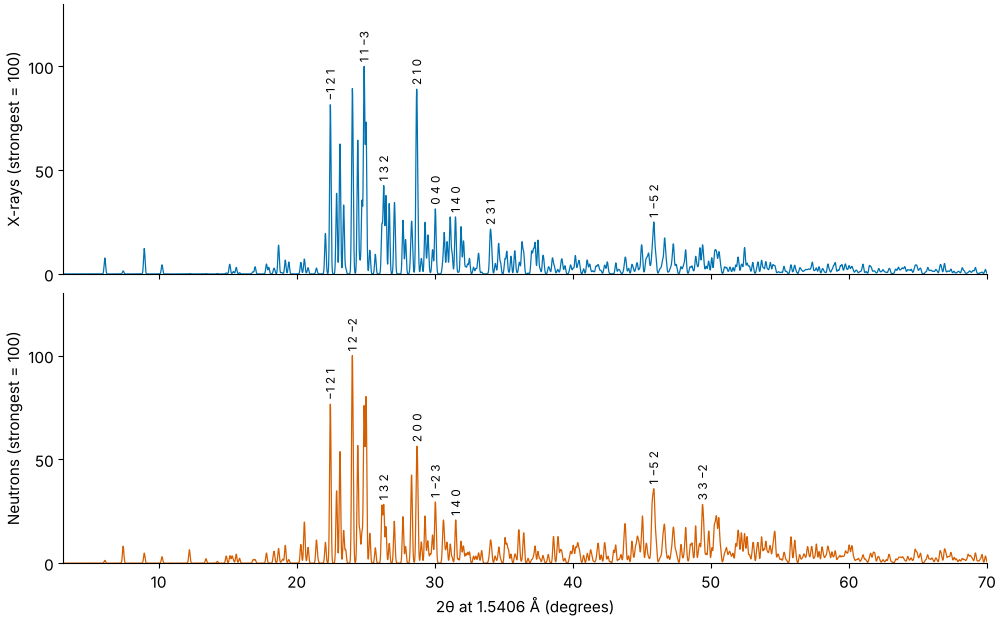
The calculated powder pattern of S47, for X-rays (top) and neutrons (bottom). Lines are given a full width of 0.12°, and some strong peaks are labelled, in the conventional cell of S47, by the reflection that adds the most at their top.

### Polymorph S47

DFT's static cell, in P1, has a = 6.272, b = 12.115 and c = 14.605 Å, with α = 82.0°, β = 87.9° and γ = 81.8°. No thermal expansion could be calculated for it, so that cell is used, and a warm sample's lines would shift.

#### Thermal motion

An atom of mass m has U = Σ E·e·e*/(m·ω²), averaged over the mesh's wave vectors and summed over the branches, where E is a mode's energy with its zero-point part and e the atom's part of its eigenvector. These come from the learned potential's harmonic phonons, on a mesh of 12×6×4. A finite mesh misses a little of the longest waves' motion. At 300 K the distinct sites have the following, in Å², with B = 8π²U for the mean.

| Element and Wyckoff letter | x | y | z | Least U | Middle | Greatest | Mean U | B |
| --- | --- | --- | --- | --- | --- | --- | --- | --- |
| H a | 0.5217 | 0.7195 | 0.8460 | 0.0345 | 0.0411 | 0.0560 | 0.0439 | 3.46 |
| H a | 0.6289 | 0.5102 | 0.3262 | 0.0459 | 0.0495 | 0.0705 | 0.0553 | 4.37 |
| H a | 0.0866 | 0.8018 | 0.4464 | 0.0501 | 0.0696 | 0.2128 | 0.1108 | 8.75 |
| H a | 0.7573 | 0.5651 | 0.8672 | 0.0298 | 0.0397 | 0.0512 | 0.0402 | 3.18 |
| H a | 0.4867 | 0.8637 | 0.5218 | 0.0432 | 0.0612 | 0.0999 | 0.0681 | 5.38 |
| H a | 0.4227 | 0.9276 | 0.1413 | 0.0470 | 0.0593 | 0.1036 | 0.0700 | 5.52 |
| H a | 0.0287 | 0.9850 | 0.9183 | 0.0515 | 0.0632 | 0.0802 | 0.0649 | 5.13 |
| H a | 0.9850 | 0.6778 | 0.1836 | 0.0513 | 0.0579 | 0.0747 | 0.0613 | 4.84 |
| H a | 0.9641 | 0.6124 | 0.5156 | 0.0476 | 0.0609 | 0.0847 | 0.0644 | 5.08 |
| H a | 0.3707 | 0.6252 | 0.5038 | 0.0362 | 0.0740 | 0.1165 | 0.0756 | 5.97 |
| H a | 0.6941 | 0.6776 | 0.9721 | 0.0308 | 0.0436 | 0.0493 | 0.0412 | 3.26 |
| H a | 0.1773 | 0.2984 | 0.1924 | 0.0462 | 0.0538 | 0.0661 | 0.0553 | 4.37 |
| H a | 0.7341 | 0.9313 | 0.7278 | 0.0422 | 0.0640 | 0.0780 | 0.0614 | 4.85 |
| H a | 0.1276 | 0.7231 | 0.6257 | 0.0397 | 0.0608 | 0.1715 | 0.0907 | 7.16 |
| H a | 0.4313 | 0.3093 | 0.8715 | 0.0330 | 0.0601 | 0.0755 | 0.0562 | 4.44 |
| H a | 0.2499 | 0.1021 | 0.5165 | 0.0304 | 0.0452 | 0.0664 | 0.0473 | 3.74 |
| H a | 0.1808 | 0.3653 | 0.5282 | 0.0317 | 0.0437 | 0.0563 | 0.0439 | 3.47 |
| H a | 0.9477 | 0.3500 | 0.8836 | 0.0304 | 0.0517 | 0.0953 | 0.0591 | 4.67 |
| H a | 0.0303 | 0.2526 | 0.4483 | 0.0342 | 0.0465 | 0.0528 | 0.0445 | 3.51 |
| H a | 0.5763 | 0.5148 | 0.9990 | 0.0333 | 0.0417 | 0.0474 | 0.0408 | 3.22 |
| H a | 0.4026 | 0.5543 | 0.8655 | 0.0296 | 0.0397 | 0.0589 | 0.0428 | 3.38 |
| H a | 0.3594 | 0.6734 | 0.9697 | 0.0303 | 0.0384 | 0.0551 | 0.0413 | 3.26 |
| H a | 0.0290 | 0.2062 | 0.6025 | 0.0308 | 0.0536 | 0.0726 | 0.0523 | 4.13 |
| H a | 0.4008 | 0.2530 | 0.4465 | 0.0328 | 0.0481 | 0.0532 | 0.0447 | 3.53 |
| H a | 0.6789 | 0.3019 | 0.0154 | 0.0370 | 0.0828 | 0.1176 | 0.0791 | 6.25 |
| H a | 0.7898 | 0.0277 | 0.3027 | 0.0492 | 0.0552 | 0.0799 | 0.0614 | 4.85 |
| H a | 0.6670 | 0.4195 | 0.7536 | 0.0353 | 0.0474 | 0.0494 | 0.0440 | 3.48 |
| H a | 0.4023 | 0.2074 | 0.6056 | 0.0339 | 0.0533 | 0.0626 | 0.0499 | 3.94 |
| Sc a | 0.6429 | 0.4080 | 0.8943 | 0.0184 | 0.0225 | 0.0258 | 0.0222 | 1.76 |
| Fe a | 0.2157 | 0.2319 | 0.5257 | 0.0194 | 0.0220 | 0.0251 | 0.0222 | 1.75 |
| Co a | 0.5523 | 0.6159 | 0.9195 | 0.0198 | 0.0204 | 0.0265 | 0.0222 | 1.75 |
| Ga a | 0.1430 | 0.6952 | 0.5211 | 0.0296 | 0.0331 | 0.0497 | 0.0375 | 2.96 |
| Cs a | 0.6633 | 0.7671 | 0.3644 | 0.0286 | 0.0498 | 0.0530 | 0.0438 | 3.46 |
| Cs a | 0.0245 | 0.7503 | 0.8402 | 0.0219 | 0.0256 | 0.0408 | 0.0294 | 2.32 |
| Cs a | 0.4892 | 0.6616 | 0.1559 | 0.0215 | 0.0348 | 0.0505 | 0.0356 | 2.81 |
| Cs a | 0.6356 | 0.6782 | 0.6643 | 0.0264 | 0.0332 | 0.0545 | 0.0380 | 3.00 |
| Cs a | 0.0690 | 0.4991 | 0.0413 | 0.0255 | 0.0290 | 0.0481 | 0.0342 | 2.70 |
| Cs a | 0.2662 | 0.9694 | 0.6728 | 0.0231 | 0.0350 | 0.0539 | 0.0373 | 2.95 |
| Cs a | 0.1415 | 0.4688 | 0.3434 | 0.0241 | 0.0285 | 0.0441 | 0.0322 | 2.54 |
| Cs a | 0.5157 | 0.9149 | 0.9323 | 0.0266 | 0.0422 | 0.0448 | 0.0379 | 2.99 |
| Cs a | 0.9281 | 0.9227 | 0.1337 | 0.0301 | 0.0419 | 0.0512 | 0.0411 | 3.24 |
| Cs a | 0.6824 | 0.2853 | 0.2425 | 0.0357 | 0.0453 | 0.0735 | 0.0515 | 4.06 |
| Cs a | 0.1730 | 0.4209 | 0.7115 | 0.0283 | 0.0298 | 0.0550 | 0.0377 | 2.98 |
| Cs a | 0.2688 | 0.0641 | 0.3333 | 0.0305 | 0.0335 | 0.0826 | 0.0489 | 3.86 |
| Cs a | 0.7755 | 0.1664 | 0.7725 | 0.0269 | 0.0347 | 0.0678 | 0.0431 | 3.40 |
| Cs a | 0.2060 | 0.1864 | 0.0214 | 0.0280 | 0.0355 | 0.0622 | 0.0419 | 3.31 |
| Cs a | 0.6693 | 0.3949 | 0.5265 | 0.0246 | 0.0295 | 0.0322 | 0.0288 | 2.27 |
| Cs a | 0.7566 | 0.0538 | 0.5118 | 0.0250 | 0.0328 | 0.0357 | 0.0312 | 2.46 |

| T (K) | Mean U of H | Mean U of Sc | Mean U of Fe | Mean U of Co | Mean U of Ga | Mean U of Cs |
| --- | --- | --- | --- | --- | --- | --- |
| 0 | 0.0279 | 0.0030 | 0.0028 | 0.0026 | 0.0039 | 0.0030 |
| 100 | 0.0347 | 0.0081 | 0.0080 | 0.0079 | 0.0130 | 0.0130 |
| 200 | 0.0452 | 0.0151 | 0.0150 | 0.0150 | 0.0251 | 0.0256 |
| 300 | 0.0575 | 0.0222 | 0.0222 | 0.0222 | 0.0375 | 0.0383 |
| 400 | 0.0710 | 0.0295 | 0.0294 | 0.0295 | 0.0499 | 0.0510 |
| 600 | 0.0996 | 0.0440 | 0.0440 | 0.0441 | 0.0747 | 0.0764 |
| 900 | 0.1444 | 0.0659 | 0.0659 | 0.0660 | 0.1119 | 0.1146 |

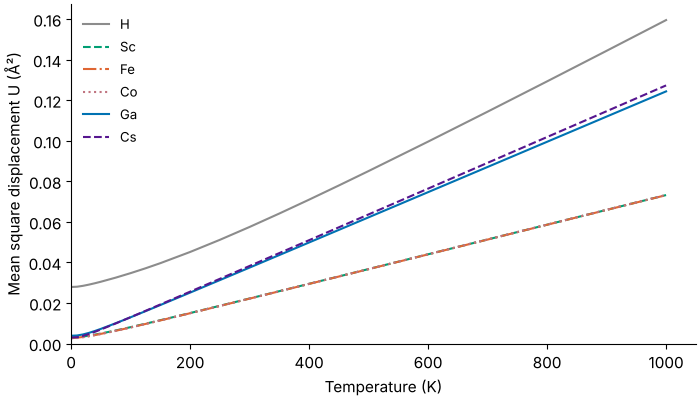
The harmonic mean square displacement along one direction in S47, averaged over directions and over each element's atoms. What remains at 0 K is zero-point motion.

#### The strongest X-ray line, worked through

For 1 1 −3, d = 3.5747 Å, so 2θ = 24.89° and sin θ/λ = 0.1399 per Å. Each element's sum is over its atoms in the calculated cell of 48, and holds their phases and thermal factors.

| Element | f (electrons) | Sum, real part | Imaginary part |
| --- | --- | --- | --- |
| H | 0.74 | 4.849 | −2.118 |
| Sc | 16.97 | −0.655 | 0.714 |
| Fe | 22.19 | 0.665 | −0.703 |
| Co | 23.27 | −0.815 | 0.519 |
| Ga | 27.16 | −0.147 | 0.926 |
| Cs | 47.98 | −7.917 | 5.285 |

Adding f times each sum gives |F| = 488.0 electrons. The line's strength is |F|² times the number of equivalent reflections, 2, times the Lorentz and polarisation factor (1 + cos²2θ)/(sin²θ·cos θ) = 40.2. Neutrons have the same form without the factor 1 + cos²2θ.

#### Lines

From 2θ = 3.1° to 70°, 608 distinct reflections reach 1% of the strongest for X-rays or for neutrons. These are the 150 strongest. Reflections that overlap are listed apart.

| h k l | d (Å) | 2θ (°) | Equivalents | X-ray F (electrons) | X-ray strength (strongest = 100) | Neutron F (fm) | Neutron strength (strongest = 100) |
| --- | --- | --- | --- | --- | --- | --- | --- |
| 0 0 1 | 14.4600 | 6.11 | 2 | 34.2 | 8.6 | 2.9 | 1.6 |
| 0 1 0 | 11.8812 | 7.43 | 2 | 18.4 | 1.7 | 8.8 | 10.1 |
| 0 1 1 | 9.8580 | 8.96 | 2 | 63.7 | 13.8 | 8.2 | 6.0 |
| 0 0 2 | 7.2300 | 12.23 | 2 | 10.4 | 0.2 | 12.8 | 8.0 |
| 1 1 2 | 4.7427 | 18.69 | 2 | 139.0 | 14.7 | 19.6 | 8.0 |
| 1 2 0 | 4.6238 | 19.18 | 2 | 101.8 | 7.5 | 23.0 | 10.6 |
| 1 1 −2 | 4.3700 | 20.31 | 2 | 98.6 | 6.2 | 25.0 | 11.1 |
| −1 1 2 | 4.3203 | 20.54 | 2 | 84.9 | 4.5 | 25.4 | 11.3 |
| 0 2 −2 | 4.3124 | 20.58 | 2 | 81.3 | 4.1 | 29.2 | 14.9 |
| 1 2 −1 | 4.2597 | 20.84 | 2 | 68.9 | 2.9 | 22.0 | 8.2 |
| 1 −1 2 | 4.1423 | 21.43 | 2 | 74.2 | 3.2 | 28.9 | 13.4 |
| 1 −2 0 | 4.0223 | 22.08 | 2 | 182.9 | 18.0 | 25.1 | 9.5 |
| 0 3 0 | 3.9604 | 22.43 | 2 | 124.1 | 8.0 | 38.5 | 21.8 |
| 0 3 1 | 3.9588 | 22.44 | 2 | 241.7 | 30.5 | 27.5 | 11.1 |
| −1 2 1 | 3.9578 | 22.45 | 2 | 319.9 | 53.3 | 65.3 | 62.6 |
| 1 1 3 | 3.8809 | 22.90 | 2 | 295.2 | 43.6 | 55.2 | 43.1 |
| 1 0 3 | 3.8405 | 23.14 | 2 | 378.9 | 70.2 | 69.3 | 66.5 |
| 1 −2 1 | 3.7975 | 23.41 | 2 | 279.3 | 37.3 | 37.8 | 19.4 |
| 1 0 −3 | 3.7743 | 23.55 | 2 | 80.0 | 3.0 | 24.2 | 7.8 |
| 1 2 −2 | 3.7009 | 24.03 | 2 | 401.1 | 72.7 | 88.1 | 100.0 |
| 0 3 −1 | 3.6944 | 24.07 | 2 | 257.2 | 29.8 | 43.0 | 23.8 |
| 0 3 2 | 3.6904 | 24.10 | 2 | 138.5 | 8.6 | 31.6 | 12.8 |
| −1 2 2 | 3.6410 | 24.43 | 2 | 406.6 | 72.2 | 74.8 | 69.9 |
| −1 1 3 | 3.6199 | 24.57 | 2 | 122.2 | 6.4 | 38.3 | 18.1 |
| 0 1 4 | 3.5968 | 24.73 | 2 | 301.2 | 38.6 | 38.0 | 17.6 |
| 1 3 1 | 3.5785 | 24.86 | 2 | 60.7 | 1.6 | 27.0 | 8.8 |
| 1 1 −3 | 3.5747 | 24.89 | 2 | 488.0 | 100.0 | 80.8 | 78.6 |
| 1 3 0 | 3.5706 | 24.92 | 2 | 158.0 | 10.5 | 23.8 | 6.8 |
| 1 2 3 | 3.5543 | 25.03 | 2 | 437.3 | 79.3 | 90.4 | 97.4 |
| 0 2 −3 | 3.5172 | 25.30 | 2 | 177.5 | 12.8 | 39.1 | 17.8 |
| 1 −1 3 | 3.4633 | 25.70 | 2 | 164.7 | 10.6 | 28.5 | 9.2 |
| 1 −2 2 | 3.4012 | 26.18 | 2 | 259.8 | 25.5 | 55.2 | 33.3 |
| 1 3 2 | 3.3844 | 26.31 | 2 | 353.1 | 46.6 | 55.8 | 33.7 |
| 1 3 −1 | 3.3644 | 26.47 | 2 | 337.6 | 42.0 | 44.8 | 21.5 |
| 0 1 −4 | 3.3350 | 26.71 | 2 | 324.2 | 38.0 | 33.3 | 11.7 |
| 0 2 4 | 3.2925 | 27.06 | 2 | 97.7 | 3.4 | 31.4 | 10.1 |
| 0 3 −2 | 3.2907 | 27.07 | 2 | 238.2 | 19.9 | 34.8 | 12.4 |
| 0 3 3 | 3.2860 | 27.11 | 2 | 231.3 | 18.7 | 19.4 | 3.9 |
| −1 2 3 | 3.2175 | 27.70 | 2 | 294.3 | 29.0 | 53.1 | 27.7 |
| 1 1 4 | 3.1961 | 27.89 | 2 | 237.1 | 18.6 | 32.1 | 10.0 |
| 1 2 −3 | 3.1548 | 28.27 | 2 | 143.8 | 6.6 | 26.7 | 6.8 |
| 1 0 4 | 3.1485 | 28.32 | 2 | 159.7 | 8.1 | 58.1 | 31.7 |
| 1 −3 0 | 3.1468 | 28.34 | 2 | 222.5 | 15.8 | 42.6 | 17.1 |
| 2 1 0 | 3.1100 | 28.68 | 2 | 498.7 | 77.3 | 65.1 | 38.9 |
| 2 0 0 | 3.1035 | 28.74 | 2 | 323.5 | 32.4 | 61.3 | 34.4 |
| 1 0 −4 | 3.0997 | 28.78 | 2 | 224.2 | 15.5 | 44.6 | 18.2 |
| 2 1 1 | 3.0745 | 29.02 | 2 | 131.2 | 5.2 | 30.6 | 8.4 |
| 2 0 1 | 3.0457 | 29.30 | 2 | 284.0 | 24.0 | 49.4 | 21.6 |
| 1 2 4 | 3.0278 | 29.48 | 2 | 101.5 | 3.0 | 27.7 | 6.7 |
| 2 0 −1 | 3.0233 | 29.52 | 2 | 251.1 | 18.4 | 29.7 | 7.7 |
| 0 4 1 | 2.9905 | 29.85 | 2 | 202.6 | 11.7 | 40.5 | 14.0 |
| 1 −2 3 | 2.9734 | 30.03 | 2 | 240.5 | 16.3 | 47.0 | 18.6 |
| 0 4 0 | 2.9703 | 30.06 | 2 | 261.0 | 19.2 | 44.0 | 16.3 |
| 1 1 −4 | 2.9655 | 30.11 | 2 | 101.4 | 2.9 | 28.7 | 6.9 |
| 0 2 −4 | 2.9177 | 30.62 | 2 | 74.7 | 1.5 | 41.9 | 14.2 |
| 1 −1 4 | 2.9108 | 30.69 | 2 | 246.2 | 16.3 | 28.4 | 6.5 |
| 0 0 5 | 2.8920 | 30.89 | 2 | 225.8 | 13.5 | 38.3 | 11.7 |
| 0 3 4 | 2.8705 | 31.13 | 2 | 301.5 | 23.7 | 31.9 | 8.0 |
| 1 4 1 | 2.8590 | 31.26 | 2 | 183.8 | 8.7 | 16.7 | 2.2 |
| 2 −1 1 | 2.8400 | 31.48 | 2 | 191.2 | 9.3 | 6.9 | 0.4 |
| 1 4 0 | 2.8368 | 31.51 | 2 | 245.4 | 15.3 | 45.1 | 15.7 |
| 0 4 −1 | 2.8349 | 31.53 | 2 | 182.5 | 8.5 | 15.7 | 1.9 |
| 2 0 −2 | 2.8335 | 31.55 | 2 | 55.3 | 0.8 | 35.3 | 9.6 |
| −1 2 4 | 2.8025 | 31.91 | 2 | 300.8 | 22.4 | 37.8 | 10.8 |
| 1 −3 2 | 2.7867 | 32.09 | 2 | 261.1 | 16.7 | 32.3 | 7.8 |
| 0 2 5 | 2.7510 | 32.52 | 2 | 186.4 | 8.3 | 30.1 | 6.6 |
| 0 4 3 | 2.6971 | 33.19 | 2 | 177.0 | 7.1 | 28.2 | 5.5 |
| 2 3 1 | 2.6327 | 34.03 | 2 | 281.0 | 17.0 | 21.1 | 3.0 |
| 2 0 3 | 2.6310 | 34.05 | 2 | 114.6 | 2.8 | 31.4 | 6.6 |
| 2 3 0 | 2.6259 | 34.12 | 2 | 180.7 | 7.0 | 9.6 | 0.6 |
| 0 4 −2 | 2.6254 | 34.12 | 2 | 173.4 | 6.4 | 31.4 | 6.5 |
| 2 0 −3 | 2.5883 | 34.63 | 2 | 229.8 | 10.9 | 23.7 | 3.6 |
| −1 4 1 | 2.5548 | 35.10 | 2 | 94.2 | 1.8 | 38.1 | 9.1 |
| 2 −2 1 | 2.5455 | 35.23 | 2 | 208.0 | 8.6 | 24.4 | 3.7 |
| 1 −4 0 | 2.5455 | 35.23 | 2 | 124.4 | 3.1 | 32.8 | 6.7 |
| 2 3 −1 | 2.5372 | 35.35 | 2 | 58.4 | 0.7 | 35.1 | 7.6 |
| 1 4 −2 | 2.5253 | 35.52 | 2 | 191.5 | 7.2 | 25.7 | 4.1 |
| 0 3 −4 | 2.5063 | 35.80 | 2 | 186.3 | 6.7 | 12.7 | 1.0 |
| −1 4 2 | 2.4872 | 36.08 | 2 | 98.4 | 1.8 | 42.7 | 10.9 |
| 1 −1 5 | 2.4827 | 36.15 | 2 | 170.0 | 5.4 | 34.9 | 7.3 |
| 0 2 −5 | 2.4719 | 36.31 | 2 | 204.7 | 7.8 | 7.1 | 0.3 |
| 2 −1 3 | 2.4709 | 36.33 | 2 | 216.0 | 8.7 | 11.5 | 0.8 |
| 0 4 4 | 2.4645 | 36.43 | 2 | 194.0 | 7.0 | 38.2 | 8.6 |
| 1 −4 1 | 2.4617 | 36.47 | 2 | 170.7 | 5.4 | 43.6 | 11.2 |
| 0 1 6 | 2.4268 | 37.01 | 2 | 245.4 | 10.8 | 17.1 | 1.7 |
| 2 −2 2 | 2.4181 | 37.15 | 2 | 237.1 | 10.0 | 20.4 | 2.4 |
| 0 0 6 | 2.4100 | 37.28 | 2 | 293.2 | 15.2 | 35.2 | 7.0 |
| 0 5 1 | 2.3973 | 37.49 | 2 | 293.7 | 15.0 | 28.4 | 4.5 |
| 2 0 4 | 2.3760 | 37.83 | 2 | 209.7 | 7.5 | 19.2 | 2.0 |
| 2 0 −4 | 2.3341 | 38.54 | 2 | 200.5 | 6.6 | 8.2 | 0.4 |
| 1 2 −5 | 2.3306 | 38.60 | 2 | 45.5 | 0.3 | 37.0 | 7.2 |
| 1 5 0 | 2.3296 | 38.62 | 2 | 89.3 | 1.3 | 39.5 | 8.3 |
| 1 5 2 | 2.3136 | 38.90 | 2 | 97.2 | 1.5 | 40.9 | 8.7 |
| 1 4 −3 | 2.3099 | 38.96 | 2 | 68.9 | 0.8 | 44.5 | 10.3 |
| 2 3 4 | 2.2393 | 40.24 | 2 | 86.8 | 1.1 | 38.5 | 7.3 |
| 1 0 −6 | 2.2331 | 40.36 | 2 | 157.0 | 3.6 | 46.4 | 10.5 |
| 2 2 −4 | 2.1850 | 41.29 | 2 | 105.7 | 1.6 | 38.1 | 6.8 |
| 2 0 5 | 2.1350 | 42.30 | 2 | 51.8 | 0.4 | 38.0 | 6.5 |
| −1 5 2 | 2.1034 | 42.96 | 2 | 29.5 | 0.1 | 41.5 | 7.6 |
| 0 0 7 | 2.0657 | 43.79 | 2 | 138.1 | 2.3 | 46.8 | 9.3 |
| 2 1 −5 | 2.0635 | 43.84 | 2 | 166.6 | 3.4 | 46.0 | 8.9 |
| 2 5 1 | 2.0436 | 44.29 | 2 | 126.8 | 1.9 | 48.0 | 9.6 |
| 2 5 0 | 2.0272 | 44.67 | 2 | 197.1 | 4.6 | 44.3 | 8.0 |
| −1 4 5 | 2.0229 | 44.77 | 2 | 34.0 | 0.1 | 41.6 | 7.1 |
| −2 4 1 | 2.0141 | 44.97 | 2 | 315.8 | 11.6 | 45.1 | 8.2 |
| −1 3 6 | 2.0114 | 45.04 | 2 | 202.8 | 4.8 | 43.6 | 7.6 |
| 2 −4 0 | 2.0112 | 45.04 | 2 | 149.0 | 2.6 | 41.9 | 7.1 |
| 0 4 6 | 2.0093 | 45.08 | 2 | 91.3 | 1.0 | 58.9 | 13.9 |
| 1 5 −3 | 1.9914 | 45.51 | 2 | 266.4 | 8.0 | 16.4 | 1.1 |
| 1 −4 4 | 1.9823 | 45.73 | 2 | 223.6 | 5.6 | 73.7 | 21.3 |
| 0 6 2 | 1.9794 | 45.80 | 2 | 282.4 | 8.9 | 61.3 | 14.7 |
| 1 −5 2 | 1.9766 | 45.87 | 2 | 319.8 | 11.3 | 55.6 | 12.1 |
| 1 4 6 | 1.9756 | 45.90 | 2 | 238.5 | 6.3 | 57.7 | 13.0 |
| −3 1 1 | 1.9750 | 45.91 | 2 | 216.2 | 5.2 | 48.6 | 9.2 |
| 1 6 2 | 1.9694 | 46.05 | 2 | 148.1 | 2.4 | 41.3 | 6.6 |
| 1 0 −7 | 1.9496 | 46.55 | 2 | 202.5 | 4.4 | 47.4 | 8.5 |
| 3 1 3 | 1.9458 | 46.64 | 2 | 240.4 | 6.2 | 48.5 | 8.9 |
| 0 3 −6 | 1.9451 | 46.66 | 2 | 292.0 | 9.1 | 36.9 | 5.2 |
| −3 1 2 | 1.9233 | 47.22 | 2 | 217.9 | 4.9 | 42.2 | 6.6 |
| 2 0 6 | 1.9203 | 47.30 | 2 | 270.0 | 7.5 | 50.5 | 9.4 |
| 1 6 3 | 1.9178 | 47.36 | 2 | 152.5 | 2.4 | 47.3 | 8.3 |
| 3 1 −3 | 1.8872 | 48.18 | 2 | 275.1 | 7.5 | 61.2 | 13.5 |
| −2 1 6 | 1.8701 | 48.65 | 2 | 200.0 | 3.9 | 55.0 | 10.7 |
| 3 3 3 | 1.8609 | 48.91 | 2 | 305.9 | 9.0 | 79.4 | 22.1 |
| 2 3 −5 | 1.8498 | 49.22 | 2 | 339.3 | 10.9 | 45.5 | 7.2 |
| 1 5 −4 | 1.8445 | 49.37 | 2 | 227.4 | 4.9 | 54.4 | 10.2 |
| 3 3 −2 | 1.8426 | 49.42 | 2 | 295.3 | 8.2 | 67.9 | 15.9 |
| 3 2 −3 | 1.8396 | 49.51 | 2 | 174.4 | 2.8 | 62.1 | 13.2 |
| −3 2 2 | 1.8266 | 49.89 | 2 | 140.2 | 1.8 | 54.1 | 9.9 |
| 0 4 7 | 1.8150 | 50.23 | 2 | 96.1 | 0.8 | 46.9 | 7.4 |
| −1 5 5 | 1.8137 | 50.27 | 2 | 251.8 | 5.7 | 54.9 | 10.1 |
| −1 6 2 | 1.8121 | 50.31 | 2 | 252.0 | 5.7 | 47.1 | 7.4 |
| 3 0 4 | 1.8098 | 50.38 | 2 | 225.7 | 4.6 | 62.3 | 12.9 |
| 3 4 2 | 1.8079 | 50.44 | 2 | 139.2 | 1.7 | 47.0 | 7.4 |
| 3 −2 2 | 1.8033 | 50.58 | 2 | 305.7 | 8.3 | 81.0 | 21.7 |
| 2 6 1 | 1.8011 | 50.64 | 2 | 252.8 | 5.7 | 46.2 | 7.1 |
| 0 2 8 | 1.7984 | 50.72 | 2 | 186.5 | 3.1 | 45.9 | 7.0 |
| −3 2 3 | 1.7632 | 51.81 | 2 | 224.8 | 4.2 | 54.4 | 9.4 |
| 0 4 −6 | 1.7586 | 51.96 | 2 | 189.3 | 3.0 | 50.4 | 8.0 |
| 0 6 −3 | 1.7502 | 52.22 | 2 | 189.5 | 3.0 | 63.7 | 12.7 |
| 1 0 8 | 1.7439 | 52.43 | 2 | 230.9 | 4.4 | 47.1 | 6.9 |
| 2 −3 5 | 1.7425 | 52.47 | 2 | 326.5 | 8.7 | 52.6 | 8.6 |
| 3 −3 0 | 1.7377 | 52.63 | 2 | 210.4 | 3.6 | 55.4 | 9.5 |
| 1 4 −6 | 1.7234 | 53.10 | 2 | 122.9 | 1.2 | 46.0 | 6.5 |
| 3 0 5 | 1.6972 | 53.98 | 2 | 198.0 | 3.0 | 47.3 | 6.7 |
| 1 1 −8 | 1.6875 | 54.32 | 2 | 263.5 | 5.2 | 49.1 | 7.1 |
| 3 5 2 | 1.6777 | 54.66 | 2 | 170.3 | 2.2 | 59.1 | 10.2 |
| 0 4 8 | 1.6463 | 55.80 | 2 | 176.9 | 2.2 | 57.5 | 9.3 |
| −1 3 8 | 1.6386 | 56.08 | 2 | 244.5 | 4.2 | 65.7 | 12.1 |
| 3 4 5 | 1.6140 | 57.01 | 2 | 150.7 | 1.5 | 55.3 | 8.3 |

### Limits

As a test, six supercells were drawn from the harmonic phonons' own distribution of displacements, with zero-point motion. This is the rms force that the harmonic constants miss in them, as a share of the whole, at the first of 100, 300 and 600 K where it passes 40%. A large share need not shift an element's mean frequency much.

| T (K) | All atoms of S47 | H | Sc | Fe | Co | Ga | Cs |
| --- | --- | --- | --- | --- | --- | --- | --- |
| 100 | 38% | 37% | 37% | 44% | 34% | 42% | 41% |
| 300 | 43% | 44% | 36% | 40% | 39% | 48% | 48% |

Texture, absorption, anomalous scattering and diffuse scattering are left out. No thermal expansion could be calculated for S47, so its cell is the static one, and a warm sample's lines would shift. The neutron pattern is the nuclei's alone, with no magnetic lines. In S47 43% of the rms force at 300 K isn't harmonic, so its values at that temperature and above are rough. For Fe in S47 44% of the rms force isn't harmonic at 100 K, so that element's motion is rough from there. No separate long-range electric term is added to the phonons, so the splitting of longitudinal from transverse optical modes is missing at Γ and rough near it. Ordinary hydrogen gives neutrons a large incoherent background, and the deuteride's strengths would differ. Fluorescence from Co and Fe would raise the background at this wavelength (copper Kα₁).

## Local structure and the atoms' vibrations of polymorph S47

The phonons here are calculated in the learned interatomic potential that was used for the structure search.

Total scattering and X-ray absorption fine structure see distances between atoms, blurred by vibration. Neighbours tend to move together, so the blur is less than their separate motions would give. For two atoms joined by the unit vector d, the mean square relative displacement is σ² = d·U₁·d + d·U₂·d − 2⟨(d·u₁)(d·u₂)⟩, where U is an atom's own mean square displacement and the last term is summed over all the phonons with their phases.

### Polymorph S47

The phonons are the learned potential's, from a supercell of 240 atoms and a mesh of 12×6×4 wave vectors. Distances are those of its static structure, with no thermal expansion.

#### Near contacts

Each row is a set of contacts that symmetry makes equal, in the first shell of its two elements. Two elements are listed if their shortest distance is within 1.25 times the larger of their nearest-neighbour distances. A shell ends at the widest gap in their distances that begins within 1.35 times the shortest. σ² is in Å². The last column is the share of the two atoms' separate motion at 300 K that their moving together removes.

| Pair | Length (Å) | In the primitive cell | σ² at 20 K | σ² at 100 K | σ² at 200 K | σ² at 300 K | σ² at 450 K | σ² at 600 K | Correlation |
| --- | --- | --- | --- | --- | --- | --- | --- | --- | --- |
| Sc–H | 1.948 | 1 | 0.0134 | 0.0134 | 0.0135 | 0.0137 | 0.0142 | 0.0152 | 72% |
| Sc–H | 1.975 | 1 | 0.0143 | 0.0144 | 0.0145 | 0.0147 | 0.0154 | 0.0167 | 75% |
| Sc–H | 2.030 | 1 | 0.0164 | 0.0165 | 0.0166 | 0.0170 | 0.0182 | 0.0201 | 72% |
| Sc–H | 2.047 | 1 | 0.0170 | 0.0170 | 0.0172 | 0.0175 | 0.0189 | 0.0210 | 70% |
| Sc–H | 2.105 | 1 | 0.0170 | 0.0171 | 0.0175 | 0.0182 | 0.0200 | 0.0225 | 71% |
| Sc–H | 2.131 | 1 | 0.0184 | 0.0186 | 0.0191 | 0.0201 | 0.0224 | 0.0257 | 68% |
| Sc–H | 2.158 | 1 | 0.0189 | 0.0191 | 0.0196 | 0.0205 | 0.0230 | 0.0264 | 67% |
| Fe–H | 1.590 | 1 | 0.0103 | 0.0104 | 0.0104 | 0.0105 | 0.0107 | 0.0111 | 81% |
| Fe–H | 1.614 | 1 | 0.0110 | 0.0110 | 0.0110 | 0.0111 | 0.0113 | 0.0118 | 79% |
| Fe–H | 1.621 | 1 | 0.0116 | 0.0117 | 0.0117 | 0.0118 | 0.0121 | 0.0127 | 80% |
| Fe–H | 1.626 | 1 | 0.0112 | 0.0113 | 0.0114 | 0.0115 | 0.0119 | 0.0126 | 78% |
| Fe–H | 1.635 | 1 | 0.0119 | 0.0119 | 0.0120 | 0.0120 | 0.0124 | 0.0130 | 78% |
| Fe–H | 1.657 | 1 | 0.0124 | 0.0124 | 0.0125 | 0.0126 | 0.0130 | 0.0137 | 78% |
| Co–H | 1.534 | 1 | 0.0099 | 0.0099 | 0.0099 | 0.0099 | 0.0100 | 0.0103 | 81% |
| Co–H | 1.539 | 1 | 0.0100 | 0.0100 | 0.0100 | 0.0100 | 0.0102 | 0.0105 | 81% |
| Co–H | 1.540 | 1 | 0.0099 | 0.0099 | 0.0100 | 0.0100 | 0.0102 | 0.0105 | 84% |
| Co–H | 1.567 | 1 | 0.0103 | 0.0103 | 0.0104 | 0.0104 | 0.0106 | 0.0110 | 83% |
| Co–H | 1.578 | 1 | 0.0106 | 0.0106 | 0.0106 | 0.0107 | 0.0109 | 0.0113 | 79% |
| Co–H | 1.589 | 1 | 0.0109 | 0.0109 | 0.0109 | 0.0109 | 0.0111 | 0.0116 | 79% |
| Ga–H | 1.584 | 1 | 0.0094 | 0.0094 | 0.0094 | 0.0094 | 0.0095 | 0.0097 | 90% |
| Ga–H | 1.589 | 1 | 0.0094 | 0.0094 | 0.0094 | 0.0094 | 0.0095 | 0.0098 | 86% |
| Ga–H | 1.614 | 1 | 0.0100 | 0.0100 | 0.0101 | 0.0101 | 0.0102 | 0.0106 | 87% |
| Ga–H | 1.623 | 1 | 0.0102 | 0.0103 | 0.0104 | 0.0104 | 0.0107 | 0.0111 | 88% |
| Cs–H | 2.604 | 1 | 0.0186 | 0.0195 | 0.0211 | 0.0231 | 0.0273 | 0.0323 | 63% |

Where a shell is narrow, a measurement sees its thermal σ² and the static variance of its lengths added together. By kind, and split at any gap of over 0.2 Å, these are:

| Pair | Contacts in the primitive cell | Mean length (Å) | Static variance (Å²) | Thermal σ² at 20 K (Å²) | At 300 K | Range of lengths (Å) | Range of σ² at 300 K |
| --- | --- | --- | --- | --- | --- | --- | --- |
| Sc–H | 7 | 2.056 | 0.0053 | 0.0165 | 0.0174 | 1.948 to 2.158 | 0.0137 to 0.0205 |
| Fe–H | 6 | 1.624 | 0.0004 | 0.0114 | 0.0116 | 1.590 to 1.657 | 0.0105 to 0.0126 |
| Co–H | 6 | 1.558 | 0.0005 | 0.0103 | 0.0103 | 1.534 to 1.589 | 0.0099 to 0.0109 |
| Ga–H | 4 | 1.603 | 0.0003 | 0.0098 | 0.0099 | 1.584 to 1.623 | 0.0094 to 0.0104 |
| Cs–H | 1 | 2.604 | 0.0000 | 0.0186 | 0.0231 | 2.604 to 2.604 | 0.0231 to 0.0231 |

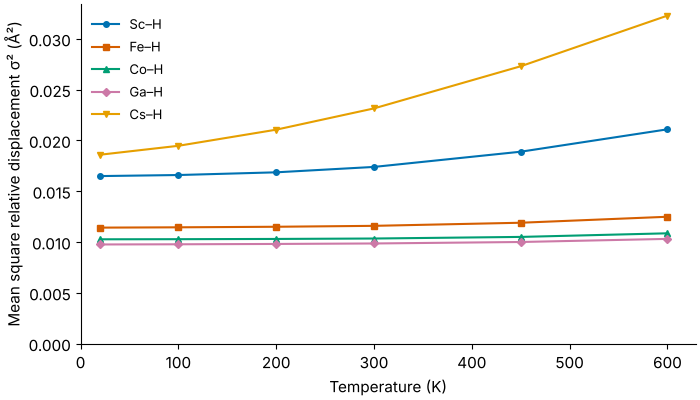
The mean σ² of each kind of near contact in S47. A stiff bond has a small value that rises slowly.

#### Pair distribution

Every pair within 13.5 Å adds a Gaussian of variance σ² at its distance. With ρᵢⱼ(r) the pairs of two elements per Å and per atom, each counted from both of its atoms, ρ the atoms per Å³ and w an element's weight, G(r) = Σ wᵢ·wⱼ·ρᵢⱼ(r)/(⟨w⟩²·r) − 4πr·ρ. Here ρ = 1/22.483. For X-rays w is taken as the atomic number. At 300 K, in 1/Å²:

| r (Å) | X-rays |
| --- | --- |
| 1.20 | −0.67 |
| 1.30 | −0.72 |
| 1.40 | −0.76 |
| 1.50 | −0.77 |
| 1.60 | −0.80 |
| 1.70 | −0.89 |
| 1.80 | −0.99 |
| 1.90 | −1.05 |
| 2.00 | −1.10 |
| 2.10 | −1.16 |
| 2.20 | −1.22 |
| 2.30 | −1.28 |
| 2.40 | −1.33 |
| 2.50 | −1.32 |
| 2.60 | −1.26 |
| 2.70 | −1.36 |
| 2.80 | −1.37 |
| 2.90 | −1.37 |
| 3.00 | −1.39 |
| 3.10 | −1.45 |
| 3.20 | −1.52 |
| 3.30 | −1.55 |
| 3.40 | −1.30 |
| 3.50 | −0.51 |
| 3.60 | 0.69 |
| 3.70 | 1.73 |
| 3.80 | 2.37 |
| 3.90 | 2.75 |
| 4.00 | 2.95 |
| 4.10 | 2.93 |
| 4.20 | 2.67 |
| 4.30 | 2.21 |
| 4.40 | 1.66 |
| 4.50 | 1.08 |
| 4.60 | 0.56 |
| 4.70 | 0.17 |
| 4.80 | −0.07 |
| 4.90 | −0.21 |
| 5.00 | −0.35 |
| 5.10 | −0.53 |
| 5.20 | −0.75 |
| 5.30 | −0.95 |
| 5.40 | −1.09 |
| 5.50 | −1.16 |
| 5.60 | −1.16 |
| 5.70 | −1.04 |
| 5.80 | −0.77 |
| 5.90 | −0.33 |
| 6.00 | 0.20 |
| 6.10 | 0.60 |
| 6.20 | 0.62 |
| 6.30 | 0.24 |
| 6.40 | −0.35 |
| 6.50 | −0.87 |
| 6.60 | −1.20 |
| 6.70 | −1.33 |
| 6.80 | −1.28 |
| 6.90 | −1.06 |
| 7.00 | −0.71 |
| 7.10 | −0.31 |
| 7.20 | 0.06 |
| 7.30 | 0.33 |
| 7.40 | 0.49 |
| 7.50 | 0.58 |
| 7.60 | 0.66 |
| 7.70 | 0.79 |
| 7.80 | 1.00 |
| 7.90 | 1.23 |
| 8.00 | 1.37 |

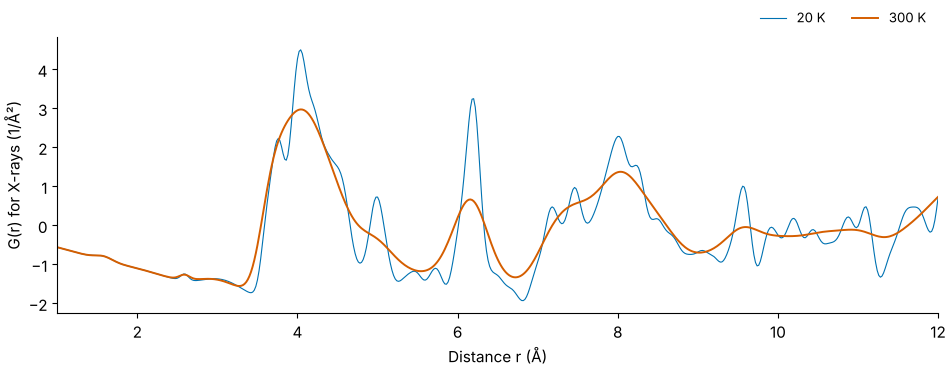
The reduced pair distribution function of S47 at 20 and 300 K, weighted for X-rays. The peaks' widths come from harmonic vibration alone, with no instrument's blur.

#### Kinetic energies and isotopes

An atom's kinetic energy K is half of its share of every mode's energy, and its mean force constant is its mass times its mean square angular frequency. K exceeds the classical 3kT/2 by an amount that, when hot, goes as the force constant over the mass, so among one element's sites the stiffest draws the heavy isotopes most. Modes too soft to count elsewhere are given their classical energy here. For a nominal isotope one unit heavier than the element's mean mass m, whether or not it has one, ln β = (K/kT − 3/2)/(m + 1), to first order in the mass. For the first site below at 300 K that is (104.103/25.852 − 1.5)/(1.01 + 1) = 1258.41×10⁻³. Between two phases at equilibrium the difference of their 1000 ln β is the vibrational part of the fractionation, per thousand. In the heaviest elements the nucleus's size matters more.

| Element | Atoms | Nearest neighbour (Å) | K at 20 K (meV) | K at 300 K | K at 600 K | Force constant (N/m) | 1000 ln β at 300 K | At 600 K |
| --- | --- | --- | --- | --- | --- | --- | --- | --- |
| H | 1 | 1.540 | 100.817 | 104.103 | 121.420 | 84 | 1258.41 | 422.50 |
| H | 1 | 2.968 | 51.531 | 59.680 | 88.956 | 19 | 402.65 | 109.80 |
| H | 1 | 1.584 | 90.805 | 97.960 | 118.454 | 81 | 1140.08 | 393.92 |
| H | 1 | 1.578 | 103.367 | 106.120 | 122.244 | 84 | 1297.27 | 430.43 |
| H | 1 | 2.817 | 55.330 | 62.929 | 91.006 | 22 | 465.25 | 129.55 |
| H | 1 | 3.096 | 45.397 | 55.577 | 86.604 | 15 | 323.61 | 87.15 |
| H | 1 | 3.035 | 45.541 | 55.570 | 86.587 | 15 | 323.48 | 86.99 |
| H | 1 | 2.938 | 48.229 | 57.503 | 87.713 | 17 | 360.72 | 97.84 |
| H | 1 | 1.623 | 91.418 | 96.591 | 116.346 | 74 | 1113.70 | 373.62 |
| H | 1 | 1.589 | 92.965 | 99.070 | 119.114 | 82 | 1161.46 | 400.28 |
| H | 1 | 1.539 | 101.162 | 104.124 | 121.244 | 83 | 1258.82 | 420.80 |
| H | 1 | 2.996 | 49.938 | 58.456 | 88.221 | 18 | 379.07 | 102.72 |
| H | 1 | 2.980 | 50.365 | 59.036 | 88.614 | 18 | 390.26 | 106.51 |
| H | 1 | 1.614 | 89.455 | 95.761 | 116.089 | 74 | 1097.72 | 371.15 |
| H | 1 | 1.975 | 75.348 | 80.609 | 103.181 | 45 | 805.83 | 246.82 |
| H | 1 | 1.590 | 95.297 | 99.386 | 117.955 | 77 | 1167.53 | 389.12 |
| H | 1 | 1.614 | 91.373 | 95.311 | 114.481 | 69 | 1089.03 | 355.66 |
| H | 1 | 1.948 | 74.568 | 81.062 | 103.974 | 47 | 814.54 | 254.45 |
| H | 1 | 1.621 | 85.805 | 90.279 | 110.797 | 61 | 992.11 | 320.17 |
| H | 1 | 1.567 | 102.291 | 105.321 | 121.951 | 84 | 1281.88 | 427.61 |
| H | 1 | 1.589 | 97.411 | 100.784 | 118.348 | 76 | 1194.47 | 392.90 |
| H | 1 | 1.534 | 101.612 | 104.697 | 121.846 | 85 | 1269.85 | 426.60 |
| H | 1 | 1.626 | 83.825 | 89.375 | 110.701 | 62 | 974.69 | 319.25 |
| H | 1 | 1.635 | 84.259 | 88.812 | 109.620 | 59 | 963.85 | 308.84 |
| H | 1 | 2.030 | 61.634 | 69.839 | 96.024 | 32 | 598.35 | 177.88 |
| H | 1 | 2.983 | 49.553 | 58.310 | 88.162 | 17 | 376.26 | 102.16 |
| H | 1 | 2.047 | 71.344 | 76.123 | 99.522 | 38 | 719.40 | 211.57 |
| H | 1 | 1.657 | 79.463 | 84.854 | 106.842 | 53 | 887.61 | 282.08 |
| Sc | 1 | 1.948 | 19.376 | 43.809 | 80.384 | 213 | 4.23 | 1.19 |
| Fe | 1 | 1.590 | 18.140 | 44.564 | 81.174 | 363 | 3.94 | 1.23 |
| Co | 1 | 1.534 | 20.352 | 45.673 | 81.904 | 467 | 4.45 | 1.40 |
| Ga | 1 | 1.584 | 11.094 | 41.994 | 79.619 | 267 | 1.76 | 0.56 |
| Cs | 1 | 2.817 | 4.996 | 39.021 | 77.680 | 26 | 0.07 | 0.02 |
| Cs | 1 | 2.843 | 6.051 | 39.137 | 77.738 | 39 | 0.10 | 0.03 |
| Cs | 1 | 2.850 | 5.554 | 39.093 | 77.716 | 34 | 0.09 | 0.02 |
| Cs | 1 | 2.799 | 5.633 | 39.103 | 77.721 | 35 | 0.09 | 0.02 |
| Cs | 1 | 3.007 | 5.354 | 39.045 | 77.691 | 29 | 0.08 | 0.02 |
| Cs | 1 | 2.604 | 5.687 | 39.122 | 77.732 | 38 | 0.10 | 0.03 |
| Cs | 1 | 2.825 | 5.356 | 39.048 | 77.693 | 29 | 0.08 | 0.02 |
| Cs | 1 | 2.814 | 5.344 | 39.060 | 77.699 | 30 | 0.08 | 0.02 |
| Cs | 1 | 2.938 | 4.811 | 39.008 | 77.673 | 25 | 0.07 | 0.02 |
| Cs | 1 | 3.090 | 4.448 | 38.954 | 77.645 | 19 | 0.05 | 0.01 |
| Cs | 1 | 2.864 | 5.112 | 39.031 | 77.685 | 27 | 0.07 | 0.02 |
| Cs | 1 | 2.769 | 4.899 | 39.003 | 77.671 | 24 | 0.07 | 0.02 |
| Cs | 1 | 2.895 | 5.108 | 39.036 | 77.687 | 28 | 0.07 | 0.02 |
| Cs | 1 | 2.888 | 5.045 | 39.026 | 77.682 | 27 | 0.07 | 0.02 |
| Cs | 1 | 2.906 | 5.724 | 39.090 | 77.714 | 33 | 0.09 | 0.02 |
| Cs | 1 | 3.021 | 5.549 | 39.064 | 77.700 | 31 | 0.08 | 0.02 |

### Limits

As a test, six supercells were drawn from the harmonic phonons' own distribution of displacements, with zero-point motion. This is the rms force that the harmonic constants miss in them, as a share of the whole, at the first of 100, 300 and 600 K where it passes 40%. A large share need not shift an element's mean frequency much.

| T (K) | All atoms of S47 | H | Sc | Fe | Co | Ga | Cs |
| --- | --- | --- | --- | --- | --- | --- | --- |
| 100 | 38% | 37% | 37% | 44% | 34% | 42% | 41% |
| 300 | 43% | 44% | 36% | 40% | 39% | 48% | 48% |

The motion is harmonic, so the peaks are symmetric. These values have no error bar of their own. The potential has no spins, so magnetic order, its heat capacity and its coupling to the lattice are left out. In S47 43% of the rms force at 300 K isn't harmonic, so its values at that temperature and above are rough. For Fe in S47 44% of the rms force isn't harmonic at 100 K, so that element's motion is rough from there. No separate long-range electric term is added to the phonons, so the splitting of longitudinal from transverse optical modes is missing at Γ and rough near it. The list of Cs–H contacts stops at a gap after 2.604 Å. The next, at 2.769 Å, is still a close one, so the count doesn't give the coordination number. No G(r) is given for neutrons, since the mean scattering length that divides it is near zero or isn't tabulated. Hydrogen's ln β is rough, since it is first order in a mass that doubles.

## Optical properties of Cs16ScGaFeCoH28 in polymorph S47

It is one ordered structure, in space group P1.

#### Set-up

The cell has 48 atoms, and these vectors in Å, which fix the axes x, y and z and all fractional coordinates: a₁ = (6.2719, -0.0111, -0.0015); a₂ = (1.7458, 11.9886, -0.0017); a₃ = (0.5538, 1.9769, 14.4597). The ground state is that of r²SCAN+rVV10 in VASP, at 600 eV on a 3×2×2 mesh, with 229 valence electrons. A Hubbard U − J of 1.5 eV on the d shell of Fe is added, as calculated in VASP for this composition, chosen within the range tried to match HSE06's moment, and the structure is kept as it was relaxed, without a U and with the relaxation's own spins. The spins are parallel, as in the relaxation, which need not be the lowest order.

```
       N       E                     dE             d eps       ncg     rms          rms(c)
DAV:   1     0.270925349518E+04    0.27093E+04   -0.92650E+04  6915   0.148E+03
DAV:   2    -0.143716145255E+03   -0.28530E+04   -0.26930E+04  9630   0.628E+02
DAV:   3    -0.634396117920E+03   -0.49068E+03   -0.48523E+03 10335   0.254E+02
DAV:   4    -0.665858185891E+03   -0.31462E+02   -0.31305E+02  9255   0.652E+01
DAV:   5    -0.667517368559E+03   -0.16592E+01   -0.16536E+01  9075   0.184E+01
DAV:   6    -0.667676601497E+03   -0.15923E+00   -0.15857E+00  8175   0.539E+00    0.451E+01
DAV:   7    -0.595434147411E+03    0.72242E+02   -0.10726E+02  9210   0.105E+02    0.278E+01
DAV:   8    -0.589209389967E+03    0.62248E+01   -0.15795E+01  9900   0.579E+01    0.231E+01
DAV:   9    -0.581608343113E+03    0.76010E+01   -0.40474E+01  8790   0.243E+01    0.222E+01
DAV:  10    -0.581216729345E+03    0.39161E+00   -0.15732E+01  9030   0.160E+01    0.122E+01
DAV:  11    -0.581333068904E+03   -0.11634E+00   -0.21720E+00  9540   0.136E+01    0.900E+00
DAV:  12    -0.581687632295E+03   -0.35456E+00   -0.10873E+00  8865   0.134E+01    0.623E+00
DAV:  13    -0.581416068474E+03    0.27156E+00   -0.78084E-01  9465   0.784E+00    0.204E+00
DAV:  14    -0.581422752431E+03   -0.66840E-02   -0.16824E-01  9405   0.162E+00    0.116E+00
DAV:  15    -0.581425888428E+03   -0.31360E-02   -0.21761E-02  9675   0.849E-01    0.913E-01
DAV:  16    -0.581424820623E+03    0.10678E-02   -0.69063E-03  8385   0.533E-01    0.582E-01
DAV:  17    -0.581423562751E+03    0.12579E-02   -0.50961E-03  8955   0.486E-01    0.279E-01
DAV:  18    -0.581423500072E+03    0.62679E-04   -0.18012E-03  9375   0.285E-01    0.203E-01
DAV:  19    -0.581423430799E+03    0.69273E-04   -0.78300E-04  9705   0.197E-01    0.119E-01
DAV:  20    -0.581423223178E+03    0.20762E-03   -0.74721E-04  8865   0.246E-01    0.890E-02
DAV:  21    -0.581423310567E+03   -0.87389E-04   -0.42410E-04  8430   0.934E-02    0.732E-02
DAV:  22    -0.581423331016E+03   -0.20449E-04   -0.17332E-04  7110   0.107E-01    0.632E-02
DAV:  23    -0.581423441381E+03   -0.11037E-03   -0.76317E-04  8775   0.257E-01    0.463E-02
DAV:  24    -0.581423539989E+03   -0.98607E-04   -0.43440E-04  8640   0.119E-01    0.440E-02
DAV:  25    -0.581423580556E+03   -0.40567E-04   -0.11068E-04  7860   0.595E-02    0.352E-02
DAV:  26    -0.581423636226E+03   -0.55670E-04   -0.11502E-04  7155   0.838E-02    0.308E-02
DAV:  27    -0.581423719696E+03   -0.83470E-04   -0.37274E-04  7305   0.137E-01    0.304E-02
DAV:  28    -0.581423767779E+03   -0.48083E-04   -0.22995E-04  7260   0.109E-01    0.246E-02
DAV:  29    -0.581423820151E+03   -0.52372E-04   -0.37444E-04  7140   0.146E-01    0.246E-02
DAV:  30    -0.581423859095E+03   -0.38944E-04   -0.40659E-04  7395   0.143E-01    0.183E-02
DAV:  31    -0.581423876495E+03   -0.17400E-04   -0.80482E-05  6885   0.575E-02    0.178E-02
DAV:  32    -0.581423879725E+03   -0.32307E-05   -0.94175E-06  5250   0.300E-02
   1 F= -.58142388E+03 E0= -.58142388E+03  d E =-.111825E-59  mag=     1.0002
```

Its density was then held while many empty bands were found on other meshes. ε₂ is the sum of the squared dipoles of all the vertical transitions at each energy, integrated by tetrahedra, and ε₁ follows from it by the Kramers–Kronig relation. This treats electrons and holes as independent, so it has no excitons, no local fields and no transitions that need a phonon. These are the optical run's main settings.

```
ENCUT = 600
NBANDS = 418
ISMEAR = -5
SIGMA = 0.03
ISPIN = 2
LDAU = True
LDAUL = -1 -1 2 -1 -1 -1
LDAUU = 0.0 0.0 1.5 0.0 0.0 0.0
METAGGA = R2SCAN
LUSE_VDW = True
BPARAM = 11.95
CPARAM = 0.0093
ICHARG = 11
LOPTICS = True
OMEGAMAX = 120
NEDOS = 12001
CSHIFT = 1e-06
```

#### Convergence

On the 2×2×2 mesh VASP's real part begins with the static tensor:

```
  frequency dependent      REAL DIELECTRIC FUNCTION (independent particle, no local field effects) density-density
     E(ev)        X           Y           Z          XY          YZ          ZX
    0.000000    3.344477    3.370906    3.320900   -0.003063    0.004292   -0.013639
```

On the 4×2×2 mesh VASP's real part begins with the static tensor:

```
  frequency dependent      REAL DIELECTRIC FUNCTION (independent particle, no local field effects) density-density
     E(ev)        X           Y           Z          XY          YZ          ZX
    0.000000    3.249940    3.367589    3.318920   -0.002879    0.004133   -0.011993
```

| Mesh | Distinct points | Bands | Complete to (eV) | Least direct gap (eV) | ε₁(0) along x | Along y | Along z | Mean |
| --- | --- | --- | --- | --- | --- | --- | --- | --- |
| 2×2×2 | 8 | 420 | 17.26 | 1.320 | 3.345 | 3.371 | 3.321 | 3.345 |
| 4×2×2 | 12 | 420 | 17.26 | 1.320 | 3.250 | 3.368 | 3.319 | 3.312 |

A run is complete up to its top band's lowest level, measured from the valence top. VASP rounds the number of bands up to suit its processors, so two meshes can have unlike numbers. The finer mesh is the one used from here on. As a check, the static limit was also summed directly from the dipoles at the mesh's points, as ε = 1 + (8π e²/V) Σ w r²/ΔE, where r² is the squared dipole as a mean over x, y and z, with e² = 14.400 eV Å, V = 1087.55 Å³ and w each point's weight with its spins. That gives 3.314, against 3.312 from VASP. Up to 15 eV, where both runs are complete, this sum is 3.059 on the coarser mesh and 3.025 on the finer. The table shows how this sum and the oscillator strengths build up with the transitions' energy.

| Up to (eV) | ε₁(0) so far | Electrons' worth of strength |
| --- | --- | --- |
| 2 | 1.005 | 0.01 |
| 3 | 1.027 | 0.14 |
| 4 | 1.195 | 1.89 |
| 5 | 1.565 | 7.97 |
| 6 | 1.848 | 14.71 |
| 7 | 2.093 | 22.83 |
| 8 | 2.273 | 30.79 |
| 9 | 2.398 | 37.87 |
| 10 | 2.484 | 43.93 |
| 12 | 2.645 | 59.79 |
| 14 | 2.929 | 97.59 |
| 16 | 3.101 | 127.82 |
| 18 | 3.217 | 154.10 |
| 20 | 3.263 | 167.03 |
| 22 | 3.286 | 174.64 |
| 24 | 3.298 | 179.62 |
| 26 | 3.305 | 183.10 |
| 28 | 3.308 | 184.69 |
| 30 | 3.308 | 184.76 |
| all | 3.314 | 191.65 |

A complete set of bands would give about the cell's 229 electrons, so 37 are missing, all in transitions above 17.26 eV. One electron's strength at the energy ΔE adds (4π e² ħ²/mV)/ΔE² = 1.27 eV²/ΔE² to the static permittivity. So the permittivity here is too low, by at most 37 × 1.27/17.26² = 0.16, and by less as far as those transitions lie higher.

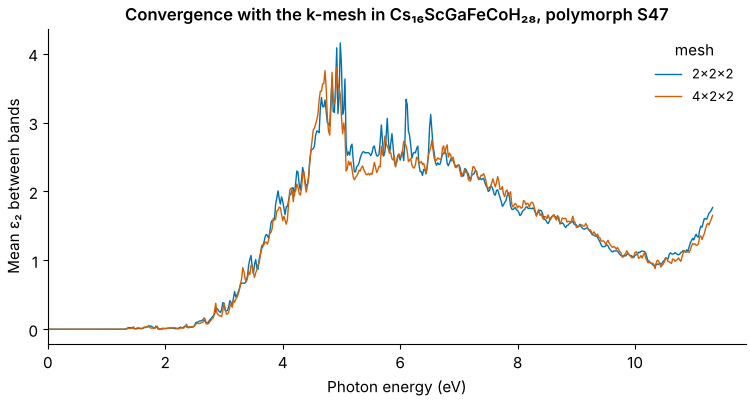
The mean ε₂ of transitions between bands on each k-mesh, as calculated, with no shift and no further smoothing.

#### The gap

The band edges were sought on the finer mesh and in a further run at the held density, at Γ and at the points where the band edges lay without a U. These are VASP's levels in eV round the gap, where the edges and the least direct gap lie.

```
 spin component 2
 k-point     2 :       0.0000    0.0000    0.0000
  band No.  band energies     occupation
    113       2.3807      1.00000
    114       2.4760      1.00000
    115       3.9395      0.00000
    116       4.0423      0.00000
 spin component 2
 k-point     1 :       0.5000    0.0000    0.5000
  band No.  band energies     occupation
    113       2.3642      1.00000
    114       2.3866      1.00000
    115       3.7068      0.00000
    116       4.1423      0.00000
```

So r²SCAN+rVV10+U has the valence top at Γ, spin 2 and the conduction bottom at (0.5, 0, 0.5), spin 2, and its gap is 3.7068 − 2.4760 = 1.231 eV. The least direct gap is 1.320 eV, at (0.5, 0, 0.5), spin 2.

A semilocal functional tends to make gaps too narrow, so the levels were calculated again in the hybrid HSE06, with no U. A gap needs fewer k-points than a spectrum does. It was run at 500 eV on a 2×1×1 mesh, with the points where the band edges lay without a U added at no weight where the mesh lacks them. r²SCAN+U was run first with the same settings and no rVV10, to give the starting orbitals and a gap to compare with.

```
 spin component 1
 k-point     1 :       0.0000    0.0000    0.0000
  band No.  band energies     occupation
    114       1.5651      1.00000
    115       1.5838      1.00000
    116       4.0315      0.00000
    117       4.1132      0.00000
 k-point     2 :       0.5000    0.0000    0.0000
  band No.  band energies     occupation
    114       1.5259      1.00000
    115       1.5701      1.00000
    116       3.7953      0.00000
    117       4.1505      0.00000
 k-point     3 :       0.5000    0.0000    0.5000
  band No.  band energies     occupation
    114       1.5258      1.00000
    115       1.5697      1.00000
    116       3.7807      0.00000
    117       4.2014      0.00000
 spin component 2
 k-point     1 :       0.0000    0.0000    0.0000
  band No.  band energies     occupation
    113       2.3937      1.00000
    114       2.5105      1.00000
    115       4.0369      0.00000
    116       4.1033      0.00000
 k-point     2 :       0.5000    0.0000    0.0000
  band No.  band energies     occupation
    113       2.3730      1.00000
    114       2.4281      1.00000
    115       3.7893      0.00000
    116       4.1817      0.00000
 k-point     3 :       0.5000    0.0000    0.5000
  band No.  band energies     occupation
    113       2.3728      1.00000
    114       2.4281      1.00000
    115       3.7742      0.00000
    116       4.2018      0.00000
```

Its gap is 3.7742 − 2.5105 = 1.264 eV, and its least direct gap among these few points 1.346 eV. The hybrid then took these settings and cycles.

```
ENCUT = 500
NBANDS = 160
ISPIN = 2
GGA = PE
LHFCALC = True
HFSCREEN = 0.20787
PRECFOCK = Fast
```

```
       N       E                     dE             d eps       ncg     rms          rms(c)
DAV:   1    -0.195484170345E+03   -0.19548E+03   -0.55534E+00  2976   0.148E+01    0.378E+01
DAV:   2    -0.195553985401E+03   -0.69815E-01   -0.47417E-01  3616   0.406E+00    0.408E+01
DAV:   3    -0.195552749592E+03    0.12358E-02   -0.41545E-02  3104   0.988E-01    0.317E+01
DAV:   4    -0.195551155604E+03    0.15940E-02   -0.13802E-02  3296   0.702E-01    0.250E+01
DAV:   5    -0.195551222992E+03   -0.67387E-04   -0.47914E-03  2400   0.356E-01    0.190E+01
DAV:   6    -0.195551417150E+03   -0.19416E-03   -0.18904E-03  2144   0.392E-01    0.144E+01
DAV:   7    -0.195551615395E+03   -0.19824E-03   -0.11474E-03  1776   0.297E-01
   1 F= -.19555162E+03 E0= -.19555162E+03  d E =-.922781E-37  mag=     1.0000
```

These are its levels at every point that was run.

```
 spin component 1
 k-point     1 :       0.0000    0.0000    0.0000
  band No.  band energies     occupation
    114       0.5794      1.00000
    115       0.8050      1.00000
    116       4.2972      0.00000
    117       4.5320      0.00000
 k-point     2 :       0.5000    0.0000    0.0000
  band No.  band energies     occupation
    114       0.7280      1.00000
    115       0.7784      1.00000
    116       4.1905      0.00000
    117       4.4023      0.00000
 k-point     3 :       0.5000    0.0000    0.5000
  band No.  band energies     occupation
    114       0.7398      1.00000
    115       0.7772      1.00000
    116       4.1685      0.00000
    117       4.4859      0.00000
 spin component 2
 k-point     1 :       0.0000    0.0000    0.0000
  band No.  band energies     occupation
    113       1.3806      1.00000
    114       1.4913      1.00000
    115       4.3069      0.00000
    116       4.5096      0.00000
 k-point     2 :       0.5000    0.0000    0.0000
  band No.  band energies     occupation
    113       1.3666      1.00000
    114       1.4153      1.00000
    115       4.1827      0.00000
    116       4.4305      0.00000
 k-point     3 :       0.5000    0.0000    0.5000
  band No.  band energies     occupation
    113       1.3662      1.00000
    114       1.4150      1.00000
    115       4.1602      0.00000
    116       4.5227      0.00000
```

The valence top lies at Γ in spin 2 and the conduction bottom at (0.5, 0, 0.5) in spin 2, so the gap is 4.1602 − 1.4913 = 2.669 eV. Among these points the least direct gap is 2.745 eV, at (0.5, 0, 0.5). At the same settings the hybrid thus changes the gap by +1.405 eV. Those settings, with no rVV10, a lower cutoff and fewer points, take the gap from r²SCAN+rVV10+U's 1.231 to 1.264 eV, which no error bar here covers. Against the gap of the spectrum's own bands, HSE06's lies 2.6689 − 1.2308 = 1.4381 eV higher. Moving all their empty levels up by that puts their least direct gap at 1.320 + 1.438 = 2.76 eV.

These are the gaps within each spin, from the levels of those two runs.

| Spin | r²SCAN+U (eV) | HSE06 (eV) | Change |
| --- | --- | --- | --- |
| 1 | 2.197 | 3.363 | +1.166 |
| 2 | 1.264 | 2.669 | +1.405 |

So one shift doesn't suit every transition. The table of error bars also has the values with all of them moved by 1.166 eV, which shows what that could do to the permittivity and index, and doesn't apply to the edge.

For an error bar both were run again on a 1×1×1 mesh. First r²SCAN+U, then HSE06:

```
 spin component 2
 k-point     2 :       0.5000    0.0000    0.5000
  band No.  band energies     occupation
    113       2.3991      1.00000
    114       2.5164      1.00000
    115       3.7621      0.00000
    116       4.1545      0.00000
 spin component 1
 k-point     2 :       0.5000    0.0000    0.5000
  band No.  band energies     occupation
    114       1.5416      1.00000
    115       1.5561      1.00000
    116       3.7610      0.00000
    117       4.1554      0.00000
```

```
 spin component 2
 k-point     2 :       0.5000    0.0000    0.5000
  band No.  band energies     occupation
    113       1.4712      1.00000
    114       1.5881      1.00000
    115       4.1344      0.00000
    116       4.4699      0.00000
 spin component 1
 k-point     2 :       0.5000    0.0000    0.5000
  band No.  band energies     occupation
    114       0.7369      1.00000
    115       0.8722      1.00000
    116       4.1329      0.00000
    117       4.4533      0.00000
```

Here the gaps are 3.7610 − 2.5164 = 1.245 eV and 4.1329 − 1.5881 = 2.545 eV, so the hybrid's change is +1.300 eV. HSE06's gaps on the two meshes differ by |2.6689 − 2.5448| = 0.1241 eV.

Heavy atoms' orbitals make up part of the band edges, so r²SCAN+U was also run with spinors and spin–orbit coupling, self-consistently on a 2×1×1 mesh with the points where the band edges lay without a U added, and with the spins along z. These are the edges without the coupling, and then with it, where each level holds one electron.

```
 spin component 2
 k-point     1 :       0.0000    0.0000    0.0000
  band No.  band energies     occupation
    113       2.3926      1.00000
    114       2.5084      1.00000
    115       4.0369      0.00000
    116       4.1032      0.00000
 spin component 2
 k-point     3 :       0.5000    0.0000    0.5000
  band No.  band energies     occupation
    113       2.3719      1.00000
    114       2.4258      1.00000
    115       3.7742      0.00000
    116       4.2018      0.00000
```

```
 k-point     1 :       0.0000    0.0000    0.0000
  band No.  band energies     occupation
    226       1.5428      1.00000
    227       1.5860      1.00000
    228       2.3748      1.00000
    229       2.5241      1.00000
    230       4.0296      0.00000
    231       4.0349      0.00000
    232       4.1021      0.00000
    233       4.1106      0.00000
 k-point     3 :       0.5000    0.0000    0.5000
  band No.  band energies     occupation
    226       1.5083      1.00000
    227       1.5684      1.00000
    228       2.3493      1.00000
    229       2.4487      1.00000
    230       3.7738      0.00000
    231       3.7793      0.00000
    232       4.1975      0.00000
    233       4.1985      0.00000
```

The gap goes from 3.7742 − 2.5084 = 1.266 eV to 3.7738 − 2.5241 = 1.250 eV, a change of -0.016 eV. Added to HSE06's gap, that gives 2.65 eV. The spectrum below leaves the coupling out.

#### Which transitions are allowed

A transition's oscillator strength along an axis is f = ΔE |r|² / (ħ²/2m), with r the dipole between its two states, read from VASP's file WAVEDER. It is added up over degenerate levels, for one spin. ħ²/2m is 3.810 eV Å². Here and below, physical constants are CODATA's. V1 is the highest filled band and C1 the lowest empty one. Here a transition counts as allowed if f reaches 0.05 along some axis, as forbidden if it stays under 0.001, and as weak in between. These are the lowest at the points of the further run, among those from at most the 11 highest filled bands to at most the 7 lowest empty ones, with r²SCAN+rVV10+U's own energies.

At (0.5, 0, 0.5):

| ΔE (eV) | Spin | From | To | r² along x, y, z (Å²) | f along x | f along y | f along z | Kind |
| --- | --- | --- | --- | --- | --- | --- | --- | --- |
| 1.320 | 2 | V1 (Fe d 94%) | C1 (Co d 48%, Sc d 17% and Cs d 16%) | 0.0009, 0.0008, 0.0003 | 0.0003 | 0.0003 | 0.0001 | forbidden |
| 1.343 | 2 | V2 (Fe d 95%) | C1 (Co d 48%, Sc d 17% and Cs d 16%) | 0.0011, 0.0025, 0.0041 | 0.0004 | 0.0009 | 0.0014 | weak |
| 1.756 | 2 | V1 (Fe d 94%) | C2 (Co d 40%, Sc d 28% and Cs d 14%) | 0.0001, 0.0010, 0.0112 | 0.0001 | 0.0005 | 0.0052 | weak |
| 1.778 | 2 | V2 (Fe d 95%) | C2 (Co d 40%, Sc d 28% and Cs d 14%) | 0.0003, 0.0073, 0.0001 | 0.0001 | 0.0034 | 0.0000 | weak |
| 1.804 | 2 | V1 (Fe d 94%) | C3 (Sc d 53%, Co d 14% and Cs d 14%) | 0.0038, 0.0008, 0.0171 | 0.0018 | 0.0004 | 0.0081 | weak |
| 1.826 | 2 | V2 (Fe d 95%) | C3 (Sc d 53%, Co d 14% and Cs d 14%) | 0.0001, 0.0119, 0.0042 | 0.0001 | 0.0057 | 0.0020 | weak |
| 1.833 | 2 | V1 (Fe d 94%) | C4 (Sc d 52%, Cs d 12% and Co d 11%) | 0.0024, 0.0026, 0.0011 | 0.0011 | 0.0013 | 0.0006 | weak |
| 1.855 | 2 | V2 (Fe d 95%) | C4 (Sc d 52%, Cs d 12% and Co d 11%) | 0.0008, 0.0054, 0.0092 | 0.0004 | 0.0026 | 0.0045 | weak |
| 2.058 | 2 | V1 (Fe d 94%) | C5 (Cs d 40%, Cs s 22% and Fe d 10%) | 0.0004, 0.0021, 0.0004 | 0.0002 | 0.0011 | 0.0002 | weak |
| 2.080 | 2 | V2 (Fe d 95%) | C5 (Cs d 40%, Cs s 22% and Fe d 10%) | 0.0000, 0.0009, 0.0002 | 0.0000 | 0.0005 | 0.0001 | forbidden |
| 2.113 | 2 | V1 (Fe d 94%) | C6 (Fe d 31%, Cs d 26% and Cs s 19%) | 0.0001, 0.0016, 0.0014 | 0.0000 | 0.0009 | 0.0008 | forbidden |
| 2.136 | 2 | V2 (Fe d 95%) | C6 (Fe d 31%, Cs d 26% and Cs s 19%) | 0.0005, 0.0000, 0.0006 | 0.0003 | 0.0000 | 0.0003 | forbidden |

At Γ:

| ΔE (eV) | Spin | From | To | r² along x, y, z (Å²) | f along x | f along y | f along z | Kind |
| --- | --- | --- | --- | --- | --- | --- | --- | --- |
| 1.463 | 2 | V1 (Fe d 95%) | C1 (Sc d 42%, Cs d 17%, Cs s 15% and Co d 11%) | 0.0064, 0.0000, 0.0029 | 0.0025 | 0.0000 | 0.0011 | weak |
| 1.559 | 2 | V2 (Fe d 95%) | C1 (Sc d 42%, Cs d 17%, Cs s 15% and Co d 11%) | 0.0000, 0.0012, 0.0000 | 0.0000 | 0.0005 | 0.0000 | forbidden |
| 1.566 | 2 | V1 (Fe d 95%) | C2 (Co d 48%, Sc d 18% and Cs d 17%) | 0.0000, 0.0003, 0.0076 | 0.0000 | 0.0001 | 0.0031 | weak |
| 1.634 | 2 | V1 (Fe d 95%) | C3 (Co d 45%, Sc d 26% and Cs d 15%) | 0.0015, 0.0033, 0.0000 | 0.0007 | 0.0014 | 0.0000 | weak |
| 1.662 | 2 | V2 (Fe d 95%) | C2 (Co d 48%, Sc d 18% and Cs d 17%) | 0.0001, 0.0022, 0.0007 | 0.0000 | 0.0010 | 0.0003 | forbidden |
| 1.729 | 2 | V2 (Fe d 95%) | C3 (Co d 45%, Sc d 26% and Cs d 15%) | 0.0004, 0.0058, 0.0092 | 0.0002 | 0.0026 | 0.0042 | weak |
| 1.781 | 2 | V1 (Fe d 95%) | C4 (Sc d 56% and Cs d 19%) | 0.0009, 0.0005, 0.0007 | 0.0004 | 0.0002 | 0.0003 | forbidden |
| 1.876 | 2 | V2 (Fe d 95%) | C4 (Sc d 56% and Cs d 19%) | 0.0000, 0.0003, 0.0032 | 0.0000 | 0.0001 | 0.0016 | weak |
| 1.884 | 2 | V1 (Fe d 95%) | C5 (Sc d 38%, Cs d 24% and Co d 21%) | 0.0000, 0.0001, 0.0042 | 0.0000 | 0.0000 | 0.0021 | weak |
| 1.920 | 2 | V1 (Fe d 95%) | C6 (Cs d 32%, Ga s 19% and Cs s 14%) | 0.0004, 0.0015, 0.0007 | 0.0002 | 0.0008 | 0.0004 | forbidden |
| 1.979 | 2 | V2 (Fe d 95%) | C5 (Sc d 38%, Cs d 24% and Co d 21%) | 0.0002, 0.0017, 0.0019 | 0.0001 | 0.0009 | 0.0010 | forbidden |
| 2.015 | 2 | V2 (Fe d 95%) | C6 (Cs d 32%, Ga s 19% and Cs s 14%) | 0.0001, 0.0039, 0.0009 | 0.0001 | 0.0021 | 0.0005 | weak |

The lowest transition, at (0.5, 0, 0.5), goes from Fe d 94% to Co d 48%, Sc d 17% and Cs d 16%. It is forbidden. The lowest allowed one at the points listed lies 1.222 eV higher, at (0.5, 0, 0.5).

#### The spectrum

These are rows of VASP's imaginary part, every 0.1 eV and then every 0.5, on the 4×2×2 mesh, from just under the gap, before any shift.

```
  frequency dependent IMAGINARY DIELECTRIC FUNCTION (independent particle, no local field effects) density-density
     E(ev)      X         Y         Z        XY        YZ        ZX
    1.100000    0.000000    0.000000    0.000000    0.000000    0.000000    0.000000
    1.200000    0.000000    0.000000    0.000000    0.000000    0.000000    0.000000
    1.300000    0.000000    0.000000    0.000000    0.000000    0.000000    0.000000
    1.400000    0.006014    0.009810    0.022234    0.000557   -0.004185    0.001853
    1.500000    0.002466    0.005963    0.013313   -0.000420   -0.005428   -0.000791
    1.600000    0.001611    0.007522    0.023460    0.000039   -0.009385   -0.000828
    1.700000    0.009401    0.051443    0.061869    0.000769   -0.043167    0.000733
    1.800000    0.018242    0.020573    0.025964   -0.011591   -0.003531   -0.007106
    1.900000    0.005376    0.001896    0.004272   -0.000484   -0.000516    0.002088
    2.000000    0.011614    0.013732    0.008963   -0.000369   -0.002928    0.002581
    2.100000    0.016293    0.021737    0.019465   -0.005056   -0.006210    0.002296
    2.200000    0.004875    0.017729    0.018428   -0.001465   -0.004014    0.000911
    2.300000    0.011513    0.014258    0.021050    0.000074   -0.002373   -0.001230
    2.400000    0.009512    0.013056    0.025114    0.002604   -0.008132   -0.001302
    2.500000    0.050561    0.043721    0.046172    0.004701   -0.011920   -0.005978
    2.600000    0.066002    0.078102    0.111288    0.008491    0.006309   -0.007620
    2.700000    0.062172    0.076236    0.080786    0.004906   -0.007534   -0.012737
    2.800000    0.084806    0.128003    0.263876    0.034992    0.042655   -0.004290
    2.900000    0.134762    0.181841    0.322578    0.017616   -0.024697   -0.056550
    3.000000    0.384464    0.326699    0.501229   -0.056923    0.058940   -0.166786
    3.100000    0.299393    0.408239    0.300937    0.011762   -0.016506   -0.021219
    3.200000    0.336232    0.629884    0.362477   -0.018364    0.064867   -0.015642
    3.300000    0.513938    0.979255    0.657221    0.055459    0.198834   -0.036464
    3.400000    0.408741    1.083556    0.680873   -0.026284    0.251033   -0.060584
    3.500000    0.699329    1.056081    0.697599    0.040041    0.101729    0.003144
    3.600000    0.726042    1.326022    0.831087    0.031578    0.029783    0.055491
    3.700000    1.157801    1.607134    1.028457   -0.006930    0.145660    0.025201
    3.800000    1.186186    1.986011    1.050423    0.069186    0.228997   -0.048408
    3.900000    1.324460    2.148742    1.754132    0.148259    0.438484   -0.079630
    4.000000    1.175883    1.708274    1.771860    0.114613    0.212269   -0.109296
    4.100000    1.347280    2.289559    1.849026    0.109847    0.028964   -0.147682
    4.200000    2.186481    2.156237    2.017039   -0.022144   -0.210969   -0.144970
    4.300000    1.935126    2.056674    1.821406    0.076186   -0.091042   -0.094239
    4.400000    1.952280    2.004650    1.938262    0.088163   -0.058597    0.114890
    4.500000    2.769550    2.681745    2.799882   -0.166118   -0.175687    0.096308
    4.600000    2.936100    3.499325    2.873626   -0.092956   -0.192126   -0.096321
    4.700000    2.679761    4.037343    3.697330    0.025282    0.386568    0.008703
    4.800000    2.522066    3.232171    2.723607    0.164774    0.233482    0.126975
    4.900000    2.612587    4.601539    2.789460   -0.764627    0.042969    0.153763
    5.000000    3.087668    3.138337    2.989515    0.233811   -0.516964   -0.119424
    5.100000    2.272160    1.988848    2.755506    0.065225   -0.159628   -0.071468
    5.200000    2.069909    2.028896    2.509237   -0.031303   -0.098421    0.012538
    5.300000    2.291655    2.051295    2.613694   -0.090284   -0.146001    0.063917
    5.400000    2.402456    1.979214    2.485385   -0.037183   -0.100188    0.063240
    5.500000    2.474518    1.861660    2.519646   -0.102180   -0.051229    0.016490
    5.600000    2.509507    1.815344    2.461248    0.008683   -0.092148   -0.127878
    5.700000    2.349066    2.315520    2.903082   -0.078857    0.355965   -0.148006
    5.800000    2.558707    2.398528    2.901780   -0.060253   -0.010556   -0.118464
    5.900000    2.758321    2.449558    2.443469   -0.029192   -0.067753   -0.288216
    6.000000    2.525387    2.445537    2.447147   -0.000756    0.120960    0.004821
    6.100000    2.929471    2.459270    2.527137   -0.059686    0.106916   -0.176317
    6.200000    2.351698    2.152497    2.623629    0.042997   -0.115983    0.086834
    6.300000    2.323978    2.191190    2.866485   -0.126703   -0.166772    0.004924
    6.400000    2.526755    2.067251    2.682841    0.074009   -0.060213    0.055016
    6.500000    2.304457    2.086592    3.334080   -0.025397    0.111312    0.047547
    6.600000    2.539961    2.403032    2.325667    0.249519   -0.047061    0.006295
    6.700000    2.656626    2.549219    2.185942    0.119485   -0.171245    0.045638
    6.800000    2.775448    2.723658    2.550567   -0.257907   -0.173867    0.113153
    6.900000    2.696006    2.379567    2.540867   -0.217470   -0.033015    0.137078
    7.000000    2.550309    2.362341    2.285797   -0.034556    0.028340    0.105030
    7.100000    2.299562    2.423654    2.319982   -0.107753   -0.143046    0.024177
    7.200000    2.158061    2.273209    1.982883   -0.160752   -0.011225   -0.090173
    7.300000    2.469529    2.310087    2.081528   -0.149593   -0.030333    0.142784
    7.400000    2.280611    2.404440    2.006299   -0.041234    0.016013    0.033362
    7.500000    2.276433    2.041715    1.774341    0.002921    0.058017    0.034413
    7.600000    2.062756    2.314112    1.987799   -0.269681    0.001176    0.019780
    7.700000    2.083080    2.077798    1.907356   -0.051719   -0.027452   -0.093274
    7.800000    2.100916    2.110083    1.827486   -0.017347    0.030038   -0.100535
    7.900000    1.966429    1.727760    1.728841   -0.051403    0.000393   -0.037689
    8.000000    1.891008    1.638084    1.735357    0.005243    0.033676   -0.012398
    8.100000    2.031513    1.861049    1.764953   -0.034236    0.053031   -0.028602
    8.200000    1.999996    1.618515    1.687607    0.035883    0.028491   -0.047293
    8.300000    1.910692    1.573567    1.663917    0.020811    0.019158   -0.120275
    8.400000    1.776899    1.733655    1.563024    0.024883   -0.022445   -0.048093
    8.500000    1.684089    1.579463    1.546636    0.020616   -0.060276    0.015956
    8.600000    1.717245    1.684614    1.529199   -0.005613   -0.009425    0.092204
    8.700000    1.707857    1.568688    1.628620   -0.054276    0.061052    0.059505
    8.800000    1.670309    1.466076    1.647074   -0.011458    0.053433    0.022022
    8.900000    1.542117    1.508404    1.575848   -0.066435   -0.006911    0.034536
    9.000000    1.428175    1.441559    1.534135    0.022965    0.013151    0.031978
    9.100000    1.470063    1.475507    1.604831   -0.020591    0.009763    0.035897
    9.200000    1.400315    1.415341    1.558854   -0.062155   -0.066768    0.102297
    9.300000    1.459839    1.288441    1.499771   -0.063668   -0.021951    0.115227
    9.400000    1.313907    1.293901    1.387009   -0.006899    0.005960    0.005393
    9.500000    1.156312    1.156162    1.343342    0.026171   -0.039580    0.041036
    9.600000    1.181798    1.161013    1.218218    0.006476   -0.038479   -0.058254
    9.700000    1.193493    1.166499    1.234577   -0.009554   -0.040632   -0.054152
    9.800000    0.972524    1.014087    1.162150    0.006326   -0.051297   -0.009759
    9.900000    1.106226    1.041193    1.156377   -0.031023   -0.079977    0.061279
   10.000000    1.157426    1.075992    1.131022   -0.045461    0.017830    0.037198
   10.100000    1.118751    1.022787    1.085546    0.002209   -0.022503    0.017197
   10.200000    1.019076    1.001876    1.007007    0.020338   -0.008597   -0.045581
   10.300000    1.000944    0.884761    0.964827    0.003341   -0.010915   -0.016395
   10.400000    1.052507    0.985317    0.954963    0.013869    0.007084   -0.051312
   10.500000    0.922812    0.957818    1.023522   -0.035711   -0.026844   -0.018330
   10.600000    0.960557    0.918058    1.011858   -0.073648   -0.037218    0.055137
   10.700000    0.929411    1.001743    1.073108   -0.007850   -0.037751   -0.011047
   10.800000    0.973277    1.036849    1.176722    0.017054   -0.043025    0.014536
   10.900000    0.985869    1.168098    1.225066   -0.044807    0.012487    0.012573
   11.000000    1.178503    1.246705    1.326514    0.049921    0.008226    0.030668
   11.100000    1.332048    1.331610    1.371709    0.130692    0.047637    0.041535
   11.200000    1.401655    1.551166    1.427015    0.159110    0.141577    0.050563
   11.300000    1.569372    1.588672    1.631409    0.084449    0.086458    0.032987
   11.500000    1.506295    1.805061    1.583866   -0.020765    0.180294   -0.020384
   12.000000    2.312867    2.527383    2.422876    0.259376    0.017267    0.064061
   12.500000    2.728075    2.867135    2.740341   -0.075531    0.067880   -0.037054
   13.000000    3.250635    3.273504    3.022009    0.103644   -0.003413   -0.217434
   13.500000    2.796516    2.924459    2.943090    0.083309   -0.095646    0.200285
   14.000000    2.591376    2.551447    2.593559    0.112032   -0.001754   -0.132240
   14.500000    2.193682    2.189525    2.146643    0.032171    0.014989   -0.040303
   15.000000    1.997970    1.795925    1.819806   -0.035087   -0.070322    0.060359
   15.500000    1.902765    1.702409    1.813598   -0.061485   -0.010284    0.087025
   16.000000    1.800954    1.705148    1.806932   -0.015036    0.084481    0.054714
   16.500000    1.790849    1.760715    1.784263    0.049469    0.104421   -0.045021
   17.000000    1.631780    1.748382    1.630980   -0.017837   -0.031847    0.010444
```

Every transition under 30 eV was moved up by the 1.438 eV that brings the gap to HSE06's, with its dipole kept, and ε₁ was found again. That takes the mean static permittivity from 3.31 to 2.93, with principal values from 2.88 to 2.97.

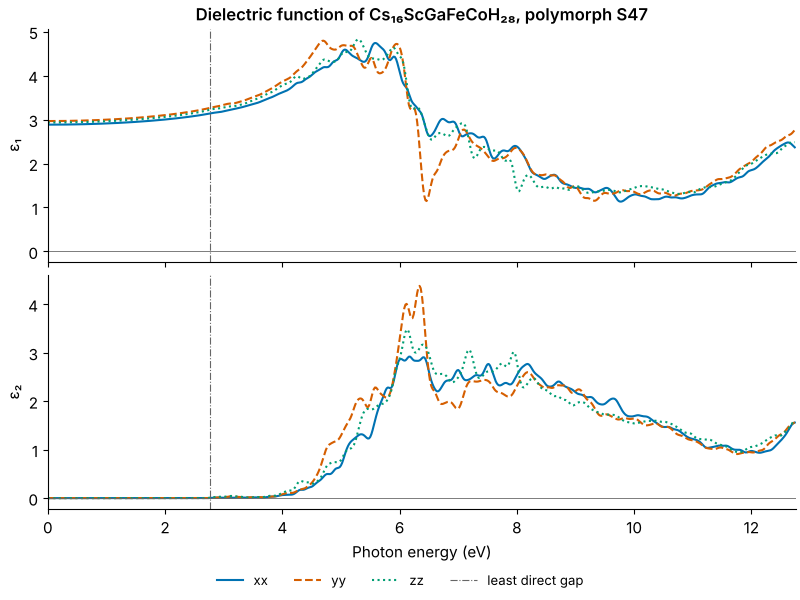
The real (top) and imaginary (bottom) diagonal parts of the dielectric tensor from independent transitions in r²SCAN+rVV10+U, moved up by 1.44 eV to HSE06's gap, smoothed by 0.05 eV.

The table gives the tensor that results, in the axes above, each value as a mean over 0.02 eV. The complex index is n + ik = √ε, the absorption coefficient is α = 4πk/λ, and the reflectance face on is |(√ε − 1)/(√ε + 1)|². In the table n, k and α are those of the mean of the tensor's diagonal, and R is the mean over its three principal polarisations.

| Energy (eV) | ε₁ xx | ε₁ yy | ε₁ zz | ε₁ xy | ε₁ xz | ε₁ yz | ε₂ xx | ε₂ yy | ε₂ zz | ε₂ xy | ε₂ xz | ε₂ yz | n | k | α (1/µm) | R (%) |
| --- | --- | --- | --- | --- | --- | --- | --- | --- | --- | --- | --- | --- | --- | --- | --- | --- |
| 0.0 | 2.88 | 2.97 | 2.93 | 0.00 | -0.01 | 0.00 | 0.00 | 0.00 | 0.00 | 0.00 | 0.00 | 0.00 | 1.711 | 0.000 | 0.00 | 6.9 |
| 0.5 | 2.89 | 2.97 | 2.94 | 0.00 | -0.01 | 0.00 | 0.00 | 0.00 | 0.00 | 0.00 | 0.00 | 0.00 | 1.713 | 0.000 | 0.00 | 6.9 |
| 1.0 | 2.91 | 3.00 | 2.96 | 0.00 | -0.01 | 0.00 | 0.00 | 0.00 | 0.00 | 0.00 | 0.00 | 0.00 | 1.719 | 0.000 | 0.00 | 7.0 |
| 1.5 | 2.95 | 3.04 | 3.00 | 0.00 | -0.01 | 0.00 | 0.00 | 0.00 | 0.00 | 0.00 | 0.00 | 0.00 | 1.730 | 0.000 | 0.00 | 7.2 |
| 1.8 | 2.98 | 3.07 | 3.03 | 0.00 | -0.01 | 0.00 | 0.00 | 0.00 | 0.00 | 0.00 | 0.00 | 0.00 | 1.740 | 0.000 | 0.00 | 7.3 |
| 1.9 | 2.99 | 3.09 | 3.05 | 0.00 | -0.01 | 0.00 | 0.00 | 0.00 | 0.00 | 0.00 | 0.00 | 0.00 | 1.743 | 0.000 | 0.00 | 7.3 |
| 2.0 | 3.00 | 3.10 | 3.06 | 0.00 | -0.01 | 0.00 | 0.00 | 0.00 | 0.00 | 0.00 | 0.00 | 0.00 | 1.747 | 0.000 | 0.00 | 7.4 |
| 2.1 | 3.01 | 3.12 | 3.07 | 0.00 | -0.01 | 0.00 | 0.00 | 0.00 | 0.00 | 0.00 | 0.00 | 0.00 | 1.752 | 0.000 | 0.00 | 7.5 |
| 2.2 | 3.03 | 3.13 | 3.09 | 0.00 | -0.01 | 0.00 | 0.00 | 0.00 | 0.00 | 0.00 | 0.00 | 0.00 | 1.756 | 0.000 | 0.00 | 7.5 |
| 2.3 | 3.04 | 3.15 | 3.11 | 0.00 | -0.01 | 0.00 | 0.00 | 0.00 | 0.00 | 0.00 | 0.00 | 0.00 | 1.761 | 0.000 | 0.00 | 7.6 |
| 2.4 | 3.06 | 3.17 | 3.13 | 0.00 | -0.01 | 0.00 | 0.00 | 0.00 | 0.00 | 0.00 | 0.00 | 0.00 | 1.766 | 0.000 | 0.00 | 7.7 |
| 2.5 | 3.08 | 3.19 | 3.15 | 0.00 | -0.01 | 0.00 | 0.00 | 0.00 | 0.00 | 0.00 | 0.00 | 0.00 | 1.772 | 0.000 | 0.00 | 7.8 |
| 2.6 | 3.10 | 3.22 | 3.17 | 0.00 | -0.01 | 0.00 | 0.00 | 0.00 | 0.00 | 0.00 | 0.00 | 0.00 | 1.778 | 0.000 | 0.00 | 7.8 |
| 2.7 | 3.12 | 3.24 | 3.20 | 0.00 | -0.01 | 0.00 | 0.00 | 0.00 | 0.00 | 0.00 | 0.00 | 0.00 | 1.786 | 0.000 | 0.00 | 8.0 |
| 2.8 | 3.15 | 3.28 | 3.24 | 0.00 | -0.01 | 0.00 | 0.01 | 0.01 | 0.02 | 0.00 | 0.00 | 0.00 | 1.795 | 0.003 | 0.08 | 8.1 |
| 2.9 | 3.16 | 3.30 | 3.24 | 0.00 | -0.02 | 0.00 | 0.03 | 0.02 | 0.05 | -0.01 | 0.02 | -0.01 | 1.797 | 0.009 | 0.28 | 8.1 |
| 3.0 | 3.18 | 3.32 | 3.27 | 0.00 | -0.02 | 0.00 | 0.00 | 0.01 | 0.03 | 0.00 | 0.00 | -0.01 | 1.805 | 0.004 | 0.12 | 8.2 |
| 3.1 | 3.22 | 3.36 | 3.30 | 0.00 | -0.02 | -0.01 | 0.01 | 0.03 | 0.04 | 0.00 | 0.00 | -0.02 | 1.815 | 0.007 | 0.22 | 8.4 |
| 3.2 | 3.25 | 3.37 | 3.30 | -0.01 | -0.02 | 0.03 | 0.01 | 0.02 | 0.03 | 0.00 | 0.00 | -0.01 | 1.818 | 0.005 | 0.15 | 8.4 |
| 3.3 | 3.28 | 3.41 | 3.33 | 0.00 | -0.01 | 0.03 | 0.01 | 0.05 | 0.06 | 0.00 | 0.00 | -0.05 | 1.827 | 0.012 | 0.40 | 8.6 |
| 3.4 | 3.31 | 3.46 | 3.39 | 0.00 | -0.02 | 0.02 | 0.01 | 0.02 | 0.01 | 0.00 | 0.00 | 0.00 | 1.841 | 0.004 | 0.15 | 8.8 |
| 3.5 | 3.35 | 3.51 | 3.44 | 0.00 | -0.02 | 0.02 | 0.02 | 0.02 | 0.02 | 0.00 | 0.00 | -0.01 | 1.853 | 0.005 | 0.16 | 8.9 |
| 3.6 | 3.39 | 3.55 | 3.49 | 0.01 | -0.02 | 0.02 | 0.01 | 0.03 | 0.02 | -0.01 | 0.00 | 0.00 | 1.864 | 0.006 | 0.21 | 9.1 |
| 3.7 | 3.45 | 3.63 | 3.55 | 0.01 | -0.03 | 0.02 | 0.02 | 0.01 | 0.03 | 0.00 | 0.00 | 0.00 | 1.883 | 0.005 | 0.18 | 9.4 |
| 3.8 | 3.49 | 3.69 | 3.61 | 0.01 | -0.03 | 0.03 | 0.06 | 0.06 | 0.09 | 0.00 | -0.01 | -0.02 | 1.896 | 0.018 | 0.70 | 9.6 |
| 3.9 | 3.56 | 3.77 | 3.69 | 0.01 | -0.02 | 0.03 | 0.03 | 0.03 | 0.04 | 0.00 | -0.01 | -0.01 | 1.917 | 0.009 | 0.36 | 9.9 |
| 4.0 | 3.61 | 3.85 | 3.76 | 0.01 | -0.04 | 0.05 | 0.07 | 0.08 | 0.11 | 0.01 | 0.00 | 0.00 | 1.935 | 0.022 | 0.89 | 10.1 |
| 4.1 | 3.67 | 3.92 | 3.85 | 0.02 | -0.05 | 0.06 | 0.08 | 0.15 | 0.27 | 0.00 | -0.03 | 0.05 | 1.954 | 0.042 | 1.76 | 10.4 |
| 4.2 | 3.78 | 4.04 | 3.99 | 0.02 | -0.04 | 0.05 | 0.07 | 0.11 | 0.16 | 0.02 | -0.01 | 0.01 | 1.984 | 0.028 | 1.21 | 10.9 |
| 4.3 | 3.80 | 4.14 | 3.91 | -0.03 | -0.02 | 0.04 | 0.29 | 0.24 | 0.56 | 0.05 | -0.17 | -0.08 | 1.990 | 0.091 | 3.99 | 11.1 |
| 4.4 | 3.97 | 4.32 | 4.00 | -0.03 | -0.05 | 0.08 | 0.13 | 0.17 | 0.27 | -0.02 | -0.02 | 0.02 | 2.024 | 0.047 | 2.11 | 11.5 |
| 4.5 | 4.02 | 4.46 | 4.03 | -0.01 | 0.04 | 0.09 | 0.16 | 0.27 | 0.24 | 0.01 | -0.02 | -0.05 | 2.042 | 0.055 | 2.49 | 11.8 |
| 4.6 | 4.10 | 4.69 | 4.19 | 0.01 | -0.01 | 0.16 | 0.36 | 0.52 | 0.40 | -0.10 | 0.04 | -0.01 | 2.082 | 0.102 | 4.76 | 12.4 |
| 4.7 | 4.23 | 4.84 | 4.43 | 0.07 | -0.02 | 0.21 | 0.40 | 0.81 | 0.50 | 0.02 | -0.02 | 0.12 | 2.125 | 0.135 | 6.41 | 13.1 |
| 4.8 | 4.09 | 4.54 | 4.27 | 0.01 | -0.01 | 0.05 | 0.44 | 1.06 | 0.68 | 0.01 | -0.01 | 0.28 | 2.081 | 0.175 | 8.52 | 12.6 |
| 4.9 | 4.42 | 4.58 | 4.30 | 0.00 | 0.03 | -0.13 | 0.71 | 1.27 | 0.79 | 0.04 | -0.01 | 0.19 | 2.116 | 0.219 | 10.88 | 13.3 |
| 5.0 | 4.53 | 4.71 | 4.48 | 0.00 | 0.02 | -0.08 | 0.56 | 1.32 | 0.74 | 0.04 | 0.02 | 0.08 | 2.148 | 0.202 | 10.26 | 13.7 |
| 5.1 | 4.55 | 4.65 | 4.51 | -0.05 | -0.05 | 0.08 | 1.07 | 1.56 | 1.06 | 0.07 | 0.04 | 0.04 | 2.157 | 0.285 | 14.72 | 14.2 |
| 5.2 | 4.43 | 4.77 | 4.65 | 0.04 | -0.11 | 0.07 | 1.22 | 1.69 | 1.00 | 0.12 | -0.04 | 0.06 | 2.170 | 0.300 | 15.83 | 14.4 |
| 5.3 | 4.38 | 4.31 | 4.90 | 0.08 | -0.09 | 0.00 | 1.34 | 1.98 | 1.44 | 0.08 | -0.14 | 0.27 | 2.160 | 0.367 | 19.72 | 14.7 |
| 5.4 | 4.26 | 4.03 | 4.57 | -0.08 | -0.07 | -0.31 | 1.37 | 2.04 | 1.87 | 0.24 | -0.09 | 0.31 | 2.112 | 0.416 | 22.78 | 14.5 |
| 5.5 | 4.54 | 4.56 | 4.29 | -0.09 | 0.03 | -0.40 | 1.07 | 1.79 | 1.73 | 0.10 | -0.14 | 0.05 | 2.142 | 0.358 | 19.94 | 14.4 |
| 5.6 | 4.67 | 3.91 | 4.35 | -0.06 | 0.06 | -0.28 | 1.65 | 2.42 | 1.91 | -0.06 | -0.11 | -0.22 | 2.129 | 0.468 | 26.55 | 15.0 |
| 5.7 | 4.51 | 4.02 | 4.26 | -0.01 | 0.13 | -0.11 | 2.00 | 2.21 | 1.96 | -0.02 | -0.08 | -0.14 | 2.120 | 0.485 | 28.00 | 15.0 |
| 5.8 | 4.20 | 4.20 | 4.42 | -0.09 | 0.18 | -0.09 | 2.69 | 2.00 | 2.11 | 0.11 | 0.10 | -0.08 | 2.134 | 0.531 | 31.24 | 15.6 |
| 5.9 | 4.65 | 4.70 | 4.80 | -0.28 | 0.04 | -0.04 | 2.33 | 2.47 | 2.52 | 0.00 | 0.04 | -0.22 | 2.240 | 0.545 | 32.56 | 17.0 |
| 6.0 | 4.05 | 4.70 | 4.39 | -0.09 | -0.06 | 0.06 | 2.91 | 3.30 | 2.74 | -0.05 | 0.05 | -0.14 | 2.199 | 0.678 | 41.26 | 17.7 |
| 6.1 | 3.70 | 3.92 | 4.18 | 0.02 | 0.05 | 0.30 | 2.59 | 4.26 | 3.55 | -0.05 | 0.04 | 0.33 | 2.142 | 0.809 | 50.03 | 18.5 |
| 6.2 | 3.07 | 2.91 | 3.00 | -0.04 | 0.20 | -0.56 | 2.82 | 3.29 | 3.05 | 0.02 | -0.02 | 0.37 | 1.907 | 0.801 | 50.34 | 16.4 |
| 6.3 | 3.06 | 2.92 | 3.10 | -0.15 | -0.21 | -0.29 | 2.90 | 4.15 | 2.95 | -0.31 | 0.40 | -0.36 | 1.940 | 0.858 | 54.81 | 17.3 |
| 6.4 | 3.20 | 1.10 | 2.96 | 0.25 | -0.07 | -0.36 | 2.99 | 4.28 | 3.20 | 0.45 | -0.15 | -0.93 | 1.826 | 0.955 | 61.95 | 18.2 |
| 6.5 | 2.37 | 1.05 | 2.41 | 0.01 | 0.01 | 0.22 | 2.64 | 2.52 | 3.28 | 0.00 | 0.20 | -0.20 | 1.638 | 0.858 | 56.54 | 15.3 |
| 6.6 | 2.64 | 1.81 | 2.65 | -0.15 | 0.02 | 0.09 | 2.22 | 2.46 | 2.58 | 0.10 | 0.07 | 0.06 | 1.696 | 0.713 | 47.68 | 13.0 |
| 6.7 | 3.03 | 2.12 | 2.71 | -0.05 | 0.03 | 0.03 | 2.27 | 1.84 | 2.57 | -0.15 | 0.04 | -0.13 | 1.741 | 0.640 | 43.45 | 12.1 |
| 6.8 | 2.92 | 2.29 | 2.60 | -0.01 | -0.05 | 0.06 | 2.48 | 2.01 | 2.61 | -0.04 | 0.08 | -0.07 | 1.749 | 0.676 | 46.59 | 12.7 |
| 6.9 | 2.95 | 2.27 | 2.75 | -0.04 | -0.16 | 0.08 | 2.40 | 2.05 | 2.33 | -0.10 | 0.01 | -0.02 | 1.753 | 0.645 | 45.12 | 12.3 |
| 7.0 | 2.74 | 2.54 | 2.86 | 0.02 | -0.15 | 0.08 | 2.98 | 1.77 | 2.51 | 0.03 | -0.02 | -0.10 | 1.781 | 0.678 | 48.13 | 13.0 |
| 7.1 | 2.65 | 2.90 | 3.08 | -0.12 | -0.08 | 0.27 | 2.36 | 2.12 | 2.67 | -0.06 | -0.11 | 0.15 | 1.819 | 0.656 | 47.18 | 13.1 |
| 7.2 | 2.64 | 2.50 | 2.34 | 0.06 | -0.02 | -0.08 | 2.33 | 2.45 | 3.30 | -0.24 | -0.06 | 0.00 | 1.755 | 0.768 | 56.05 | 14.3 |
| 7.3 | 2.64 | 2.41 | 2.03 | 0.01 | 0.00 | -0.04 | 2.53 | 2.40 | 2.49 | 0.05 | -0.21 | -0.09 | 1.700 | 0.728 | 53.84 | 13.1 |
| 7.4 | 2.63 | 2.37 | 2.44 | -0.03 | 0.12 | 0.14 | 2.48 | 2.44 | 2.57 | 0.00 | -0.07 | 0.09 | 1.732 | 0.721 | 54.04 | 13.2 |
| 7.5 | 2.56 | 2.19 | 2.37 | 0.02 | 0.02 | -0.07 | 2.95 | 2.46 | 2.76 | -0.14 | -0.08 | -0.01 | 1.730 | 0.788 | 59.87 | 14.3 |
| 7.6 | 2.07 | 2.03 | 2.39 | 0.08 | 0.21 | -0.21 | 2.54 | 2.25 | 2.58 | 0.02 | 0.03 | -0.05 | 1.649 | 0.745 | 57.38 | 12.9 |
| 7.7 | 2.29 | 2.16 | 2.37 | -0.07 | 0.11 | -0.06 | 2.30 | 2.18 | 2.72 | -0.04 | -0.09 | -0.23 | 1.670 | 0.718 | 56.06 | 12.6 |
| 7.8 | 2.36 | 2.11 | 1.98 | 0.07 | 0.11 | 0.07 | 2.46 | 2.15 | 2.69 | -0.03 | -0.01 | -0.07 | 1.642 | 0.740 | 58.51 | 12.8 |
| 7.9 | 2.37 | 2.29 | 2.34 | -0.02 | 0.08 | 0.09 | 2.27 | 2.09 | 2.79 | 0.00 | 0.02 | 0.04 | 1.684 | 0.707 | 56.61 | 12.6 |
| 8.0 | 2.33 | 2.34 | 1.11 | 0.25 | 0.09 | -0.13 | 2.56 | 2.33 | 2.90 | 0.00 | 0.00 | 0.02 | 1.606 | 0.808 | 65.48 | 14.3 |
| 8.1 | 2.13 | 2.25 | 1.63 | -0.06 | 0.09 | -0.10 | 2.73 | 2.46 | 2.23 | 0.20 | 0.06 | -0.12 | 1.610 | 0.768 | 63.06 | 13.0 |
| 8.2 | 1.94 | 1.96 | 1.76 | -0.33 | 0.07 | 0.07 | 2.83 | 2.50 | 2.33 | -0.08 | 0.12 | -0.20 | 1.591 | 0.803 | 66.71 | 13.5 |
| 8.3 | 1.80 | 1.70 | 1.51 | -0.06 | 0.01 | 0.14 | 2.55 | 2.49 | 2.52 | -0.24 | 0.16 | -0.07 | 1.532 | 0.823 | 69.21 | 13.5 |
| 8.4 | 1.74 | 1.76 | 1.47 | 0.06 | -0.04 | 0.10 | 2.48 | 2.34 | 2.23 | -0.02 | 0.09 | -0.01 | 1.505 | 0.780 | 66.43 | 12.6 |
| 8.5 | 1.60 | 1.87 | 1.53 | -0.04 | -0.08 | -0.03 | 2.25 | 2.27 | 2.25 | -0.06 | 0.02 | -0.01 | 1.496 | 0.755 | 65.04 | 12.0 |
| 8.6 | 1.67 | 1.68 | 1.39 | -0.04 | -0.09 | 0.04 | 2.30 | 2.15 | 2.08 | -0.01 | -0.05 | -0.03 | 1.462 | 0.744 | 64.88 | 11.6 |
| 8.7 | 1.68 | 1.64 | 1.44 | -0.02 | 0.14 | 0.09 | 2.46 | 2.38 | 2.21 | -0.13 | 0.04 | -0.04 | 1.487 | 0.791 | 69.73 | 12.7 |
| 8.8 | 1.51 | 1.65 | 1.50 | 0.07 | -0.03 | 0.03 | 2.30 | 2.30 | 2.02 | -0.14 | 0.04 | -0.01 | 1.458 | 0.757 | 67.50 | 11.8 |
| 8.9 | 1.47 | 1.37 | 1.30 | 0.02 | -0.06 | 0.05 | 2.24 | 2.21 | 1.97 | 0.01 | 0.00 | 0.01 | 1.401 | 0.765 | 68.98 | 11.7 |
| 9.0 | 1.41 | 1.61 | 1.54 | -0.09 | -0.05 | -0.01 | 2.19 | 2.24 | 1.97 | -0.14 | 0.00 | 0.02 | 1.440 | 0.741 | 67.63 | 11.4 |
| 9.1 | 1.46 | 1.30 | 1.43 | 0.09 | -0.07 | 0.00 | 2.22 | 2.39 | 2.01 | -0.16 | -0.15 | 0.03 | 1.416 | 0.780 | 71.95 | 12.1 |
| 9.2 | 1.41 | 1.25 | 1.22 | 0.13 | -0.01 | 0.04 | 2.03 | 1.96 | 1.89 | -0.07 | -0.10 | -0.04 | 1.349 | 0.726 | 67.68 | 10.7 |
| 9.3 | 1.34 | 1.18 | 1.38 | 0.06 | 0.03 | 0.04 | 2.13 | 1.94 | 1.83 | -0.04 | 0.01 | -0.01 | 1.351 | 0.727 | 68.56 | 10.8 |
| 9.4 | 1.41 | 1.20 | 1.40 | 0.10 | 0.02 | 0.05 | 1.96 | 1.70 | 1.82 | -0.01 | -0.08 | 0.00 | 1.341 | 0.681 | 64.84 | 9.8 |
| 9.5 | 1.45 | 1.36 | 1.38 | 0.02 | -0.01 | 0.00 | 1.87 | 1.73 | 1.68 | 0.02 | -0.01 | 0.06 | 1.350 | 0.651 | 62.69 | 9.2 |
| 9.6 | 1.39 | 1.32 | 1.39 | 0.09 | 0.00 | 0.01 | 2.07 | 1.70 | 1.72 | 0.00 | -0.06 | -0.03 | 1.351 | 0.677 | 65.88 | 9.7 |
| 9.7 | 1.17 | 1.32 | 1.34 | 0.04 | 0.01 | -0.01 | 2.11 | 1.63 | 1.75 | -0.02 | -0.08 | 0.03 | 1.324 | 0.691 | 67.90 | 9.9 |
| 9.8 | 1.12 | 1.42 | 1.34 | 0.04 | 0.09 | -0.05 | 1.81 | 1.72 | 1.66 | 0.03 | -0.06 | 0.00 | 1.314 | 0.658 | 65.39 | 9.3 |
| 9.9 | 1.28 | 1.37 | 1.42 | 0.02 | 0.12 | -0.04 | 1.68 | 1.64 | 1.59 | 0.05 | 0.02 | -0.01 | 1.319 | 0.620 | 62.22 | 8.5 |
| 10.0 | 1.31 | 1.39 | 1.43 | 0.01 | 0.07 | 0.01 | 1.63 | 1.66 | 1.49 | 0.02 | 0.08 | -0.04 | 1.320 | 0.603 | 61.17 | 8.1 |
| 10.1 | 1.25 | 1.33 | 1.51 | -0.02 | 0.07 | 0.05 | 1.68 | 1.56 | 1.54 | 0.02 | 0.03 | 0.02 | 1.315 | 0.605 | 61.95 | 8.2 |
| 10.2 | 1.26 | 1.39 | 1.52 | 0.03 | 0.05 | -0.01 | 1.75 | 1.50 | 1.60 | -0.03 | 0.05 | 0.04 | 1.326 | 0.609 | 62.94 | 8.3 |
| 10.3 | 1.16 | 1.41 | 1.47 | 0.02 | 0.03 | -0.01 | 1.61 | 1.51 | 1.59 | -0.06 | 0.03 | -0.01 | 1.307 | 0.600 | 62.61 | 8.0 |
| 10.4 | 1.18 | 1.25 | 1.39 | 0.05 | 0.00 | -0.03 | 1.58 | 1.55 | 1.58 | 0.00 | 0.08 | -0.01 | 1.283 | 0.612 | 64.47 | 8.1 |
| 10.5 | 1.24 | 1.35 | 1.43 | 0.01 | 0.02 | -0.03 | 1.46 | 1.46 | 1.59 | 0.00 | 0.04 | 0.02 | 1.296 | 0.580 | 61.71 | 7.6 |
| 10.6 | 1.26 | 1.28 | 1.36 | -0.01 | 0.03 | -0.07 | 1.54 | 1.52 | 1.54 | -0.03 | 0.09 | 0.00 | 1.287 | 0.596 | 64.01 | 7.8 |
| 10.7 | 1.26 | 1.23 | 1.30 | 0.05 | -0.01 | 0.01 | 1.40 | 1.33 | 1.46 | -0.06 | 0.09 | -0.03 | 1.255 | 0.558 | 60.51 | 7.0 |
| 10.8 | 1.19 | 1.34 | 1.30 | 0.08 | -0.09 | 0.00 | 1.39 | 1.33 | 1.42 | 0.01 | 0.01 | -0.03 | 1.256 | 0.549 | 60.05 | 6.8 |
| 10.9 | 1.22 | 1.32 | 1.39 | 0.07 | -0.03 | -0.03 | 1.30 | 1.22 | 1.32 | -0.02 | 0.02 | -0.02 | 1.254 | 0.511 | 56.50 | 6.1 |
| 11.0 | 1.28 | 1.38 | 1.29 | 0.01 | -0.11 | -0.01 | 1.24 | 1.20 | 1.30 | 0.03 | -0.03 | -0.03 | 1.250 | 0.498 | 55.56 | 5.9 |
| 11.1 | 1.29 | 1.39 | 1.41 | 0.03 | -0.01 | 0.00 | 1.19 | 1.14 | 1.22 | 0.00 | -0.06 | -0.06 | 1.258 | 0.471 | 52.96 | 5.4 |
| 11.2 | 1.30 | 1.42 | 1.42 | 0.04 | 0.01 | 0.01 | 1.05 | 1.03 | 1.23 | 0.01 | -0.01 | -0.05 | 1.255 | 0.440 | 49.96 | 4.9 |
| 11.3 | 1.50 | 1.54 | 1.45 | 0.01 | 0.04 | 0.03 | 1.09 | 1.05 | 1.27 | 0.01 | -0.05 | -0.05 | 1.299 | 0.437 | 50.05 | 5.2 |
| 11.4 | 1.59 | 1.65 | 1.49 | 0.02 | 0.00 | 0.06 | 1.04 | 0.97 | 1.10 | -0.03 | 0.00 | -0.02 | 1.315 | 0.395 | 45.62 | 4.7 |
| 11.5 | 1.54 | 1.62 | 1.52 | 0.05 | -0.03 | -0.01 | 1.01 | 1.03 | 1.05 | 0.00 | 0.00 | 0.01 | 1.310 | 0.393 | 45.83 | 4.6 |
| 11.6 | 1.54 | 1.67 | 1.57 | 0.04 | -0.03 | 0.03 | 1.14 | 1.06 | 1.11 | 0.04 | -0.02 | -0.04 | 1.329 | 0.415 | 48.75 | 5.0 |
| 11.7 | 1.62 | 1.74 | 1.68 | 0.02 | -0.01 | 0.03 | 0.99 | 0.93 | 0.97 | 0.02 | -0.02 | -0.03 | 1.344 | 0.359 | 42.60 | 4.4 |
| 11.8 | 1.75 | 1.94 | 1.84 | 0.03 | -0.01 | 0.04 | 1.04 | 0.93 | 0.94 | -0.01 | -0.04 | -0.03 | 1.401 | 0.346 | 41.39 | 4.8 |
| 11.9 | 1.77 | 1.99 | 1.96 | -0.02 | 0.04 | 0.01 | 0.88 | 0.92 | 0.99 | 0.00 | -0.01 | 0.00 | 1.419 | 0.328 | 39.51 | 4.8 |
| 12.0 | 1.83 | 1.99 | 1.96 | 0.01 | 0.05 | 0.03 | 0.98 | 0.92 | 1.04 | -0.05 | 0.00 | -0.02 | 1.431 | 0.343 | 41.74 | 5.1 |
| 12.1 | 1.89 | 2.16 | 2.07 | 0.10 | -0.03 | 0.05 | 0.95 | 0.97 | 1.11 | -0.04 | 0.06 | -0.02 | 1.469 | 0.344 | 42.21 | 5.5 |
| 12.2 | 2.05 | 2.25 | 2.13 | 0.09 | 0.00 | 0.04 | 0.97 | 0.92 | 1.12 | -0.04 | 0.02 | 0.00 | 1.501 | 0.334 | 41.35 | 5.7 |
| 12.3 | 2.15 | 2.38 | 2.17 | 0.07 | 0.01 | 0.09 | 0.96 | 1.15 | 1.24 | 0.00 | -0.02 | -0.01 | 1.538 | 0.364 | 45.33 | 6.4 |
| 12.4 | 2.36 | 2.49 | 2.26 | 0.13 | 0.03 | 0.07 | 1.05 | 1.22 | 1.35 | 0.06 | -0.01 | 0.02 | 1.585 | 0.381 | 47.91 | 7.2 |
| 12.5 | 2.43 | 2.49 | 2.33 | 0.16 | 0.00 | 0.09 | 1.13 | 1.34 | 1.19 | 0.02 | 0.01 | 0.04 | 1.600 | 0.382 | 48.35 | 7.3 |
| 12.6 | 2.50 | 2.67 | 2.40 | 0.09 | -0.02 | 0.08 | 1.31 | 1.41 | 1.33 | 0.14 | 0.01 | 0.06 | 1.641 | 0.412 | 52.56 | 8.1 |
| 12.7 | 2.42 | 2.64 | 2.51 | 0.04 | -0.03 | 0.01 | 1.55 | 1.44 | 1.56 | 0.07 | 0.03 | 0.08 | 1.653 | 0.460 | 59.15 | 8.8 |
| 13.0 | 2.46 | 2.75 | 2.68 | 0.00 | -0.02 | -0.07 | 1.50 | 1.90 | 1.86 | -0.04 | -0.04 | 0.14 | 1.703 | 0.515 | 67.82 | 10.0 |
| 13.5 | 2.58 | 2.35 | 2.32 | -0.04 | -0.03 | -0.12 | 2.46 | 2.75 | 2.67 | 0.14 | 0.10 | -0.14 | 1.730 | 0.760 | 103.98 | 13.9 |
| 14.0 | 2.20 | 1.87 | 1.77 | -0.03 | -0.04 | -0.08 | 2.79 | 2.89 | 2.89 | -0.04 | -0.15 | 0.15 | 1.643 | 0.869 | 123.29 | 15.1 |
| 14.5 | 1.38 | 1.06 | 1.24 | -0.02 | 0.19 | 0.02 | 3.06 | 3.16 | 2.88 | 0.01 | -0.18 | -0.04 | 1.500 | 1.011 | 148.65 | 17.5 |
| 15.0 | 0.88 | 0.51 | 0.73 | -0.01 | -0.06 | 0.11 | 3.07 | 2.86 | 2.96 | 0.09 | 0.04 | -0.03 | 1.370 | 1.082 | 164.47 | 19.3 |
| 15.5 | 0.23 | 0.00 | 0.08 | -0.13 | 0.00 | 0.06 | 2.59 | 2.39 | 2.43 | 0.00 | -0.07 | -0.03 | 1.135 | 1.088 | 170.89 | 21.0 |
| 16.0 | 0.17 | -0.01 | 0.01 | -0.11 | -0.03 | -0.09 | 2.20 | 2.08 | 2.01 | 0.00 | 0.03 | 0.02 | 1.038 | 1.011 | 163.88 | 19.8 |
| 16.5 | 0.01 | 0.12 | 0.23 | -0.07 | 0.08 | 0.12 | 2.00 | 1.89 | 1.79 | 0.00 | 0.07 | 0.03 | 1.004 | 0.943 | 157.64 | 18.2 |
| 17.0 | 0.14 | 0.23 | 0.19 | -0.03 | -0.03 | 0.04 | 1.91 | 1.80 | 1.85 | -0.06 | 0.07 | -0.02 | 1.012 | 0.916 | 157.90 | 17.2 |
| 17.5 | 0.02 | 0.09 | 0.04 | 0.06 | -0.08 | 0.01 | 1.83 | 1.83 | 1.74 | -0.02 | 0.00 | 0.10 | 0.963 | 0.936 | 166.04 | 18.6 |
| 18.0 | -0.15 | -0.11 | 0.03 | -0.01 | 0.01 | -0.04 | 1.74 | 1.91 | 1.80 | -0.08 | 0.01 | 0.02 | 0.933 | 0.974 | 177.66 | 20.4 |
| 18.5 | -0.45 | -0.34 | -0.18 | -0.03 | 0.00 | 0.04 | 1.64 | 1.47 | 1.55 | -0.05 | 0.04 | 0.04 | 0.794 | 0.978 | 183.33 | 24.0 |

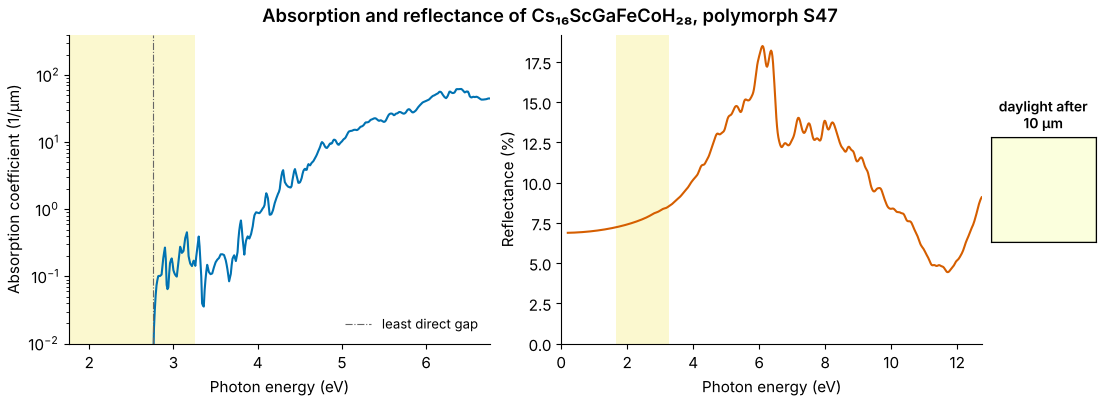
The absorption coefficient of the mean permittivity (left), and the reflectance face on as a mean over polarisations, smoothed by 0.05 eV (middle), moved up by 1.44 eV to HSE06's gap. Yellow marks the visible range. The square is the colour of daylight after 10 µm of the crystal, with no loss to reflection.

Daylight that has passed 10 µm of the crystal has the CIELAB coordinates L* 100, a* -9, b* 17, which is pale yellow-green. With no shift it has L* 63, a* 11, b* 96, which is yellow. Daylight and the eye are the CIE's standards, D65 and the observer of 1931.

These are the most prominent peaks of the mean ε₂ between bands below 13 eV, after smoothing by 0.1 eV. The shares are those of the transitions within 0.25 eV of each, by the shells on which they start and end.

| Energy (eV) | ε₂ | Largest shares |
| --- | --- | --- |
| 6.22 | 3.32 | H s → Cs d 19% and H s → Sc d 9% |
| 7.22 | 2.56 | H s → Cs d 29% |

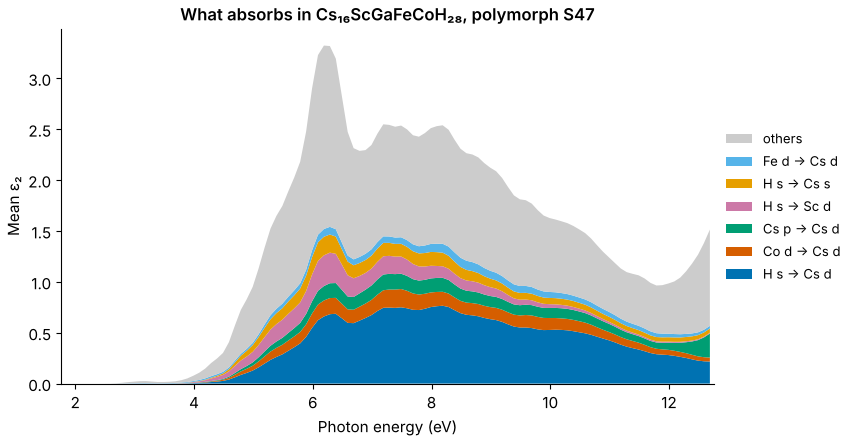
The mean ε₂, moved up by 1.44 eV to HSE06's gap, smoothed by 0.1 eV and split by the shells on which its transitions start and end. The shares are those at the coarser mesh's points, by the states' weights in the atoms' spheres.

#### Energy loss and films

A fast electron loses energy in proportion to −Im(1/ε), which peaks at a plasmon, where ε₁ passes through zero. A peak at which ε₁ stays far from zero comes from transitions between bands, and the main plasmon can lie above the range shown. Local fields, which are left out, move such peaks, and transitions above 30 eV count here only by their static part. The curve is highest near the end of its range, and isn't reliable there, since local fields can damp such a rise strongly and the calculated bands are running out.

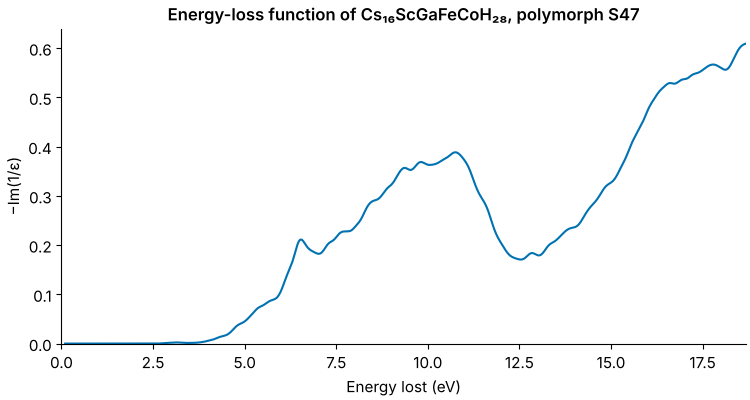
The loss function of the mean permittivity, as fast electrons would see it at small angles, moved up by 1.44 eV to HSE06's gap, smoothed by 0.1 eV.

| Peak (eV) | −Im(1/ε) | ε₁ there | ε₂ there |
| --- | --- | --- | --- |
| 10.76 | 0.39 | 1.27 | 1.39 |

A free-standing film of thickness d passes the share |(1 − r²) e^(iδ) / (1 − r² e^(2iδ))|² of the light, with r = (√ε − 1)/(√ε + 1) and δ = 2π √ε d/λ. The table gives it in %, for the mean permittivity.

| Wavelength (nm) | 50 nm | 200 nm | 1000 nm |
| --- | --- | --- | --- |
| 193 | 4.1 | 0.0 | 0.0 |
| 248 | 51.6 | 9.4 | 0.0 |
| 355 | 69.6 | 93.5 | 62.0 |
| 405 | 71.5 | 84.2 | 81.2 |
| 486 | 76.6 | 73.4 | 80.2 |
| 589 | 81.6 | 90.1 | 99.1 |
| 656 | 84.2 | 98.7 | 80.8 |
| 1064 | 92.8 | 79.3 | 86.9 |
| 1550 | 96.4 | 76.3 | 88.9 |
| 2500 | 98.6 | 84.5 | 78.8 |

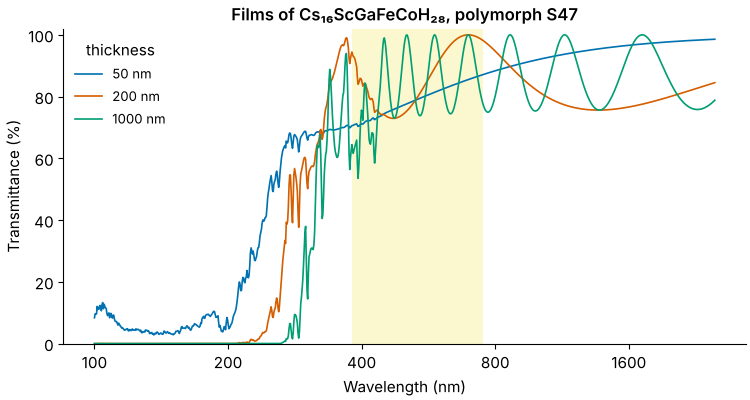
The transmittance of free-standing films of fine grains, with their interference fringes, moved up by 1.44 eV to HSE06's gap. Yellow marks the visible range.

#### Refractive index

Under the gap the principal indices are the roots of the tensor's eigenvalues, and the birefringence is the greatest less the least. The lattice's part, which lowers the index in the infrared, is left out.

| Wavelength (nm) | Least | Middle | Greatest | Mean | Birefringence |
| --- | --- | --- | --- | --- | --- |
| 486 | 1.757 | 1.778 | 1.790 | 1.775 | 0.033 |
| 589 | 1.736 | 1.754 | 1.766 | 1.752 | 0.030 |
| 656 | 1.728 | 1.745 | 1.756 | 1.743 | 0.029 |
| 1064 | 1.709 | 1.724 | 1.734 | 1.722 | 0.026 |
| 1550 | 1.703 | 1.718 | 1.728 | 1.716 | 0.025 |
| 2500 | 1.700 | 1.715 | 1.724 | 1.713 | 0.025 |
| 5000 | 1.698 | 1.713 | 1.723 | 1.711 | 0.025 |

The Abbe number is (n₅₈₉ − 1)/(n₄₈₆ − n₆₅₆) = 0.7518/0.03210 = 23. Infrared phonons and excitons, which are missing, would both lower it.

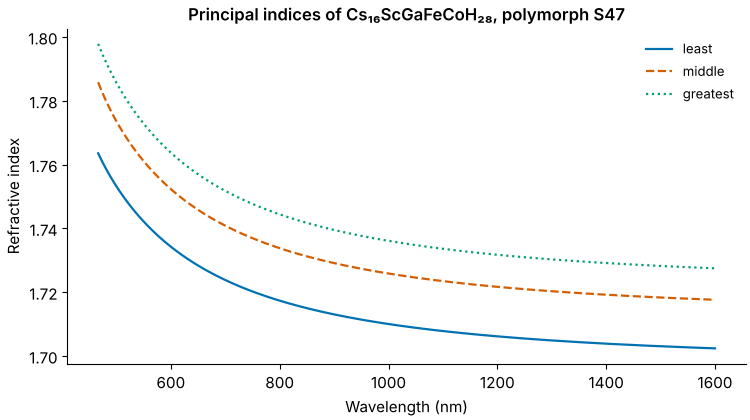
The three principal refractive indices where the crystal doesn't absorb by direct transitions, moved up by 1.44 eV to HSE06's gap. The lattice's part is left out.

Up to 2.07 eV the mean permittivity fits Sellmeier's form n² = 1.8484 + 1.0785 λ²/(λ² − 0.04032), with λ in µm, and misses by 2.1e-05 as a root mean square. From it come the group index, n − λ dn/dλ, and the dispersion of the group velocity, λ³/(2πc²) d²n/dλ². The lattice's part, which turns the dispersion negative in the infrared, is left out.

| Wavelength (nm) | Index | Group index | Dispersion (fs²/mm) |
| --- | --- | --- | --- |
| 656 | 1.743 | 1.814 | 277 |
| 1064 | 1.722 | 1.746 | 142 |
| 1550 | 1.716 | 1.727 | 92 |
| 2500 | 1.713 | 1.717 | 55 |

#### As a solar absorber

A film of thickness d with a mirror behind it absorbs the share 1 − exp(−2αd) of each energy in the standard spectrum AM1.5G (ASTM G173, 1000 W/m²), which gives its short-circuit current J. Its dark current is taken as the emission of a perfect absorber with its gap of 2.6689 eV, without spin–orbit coupling, at 300 K: J₀ = 2πq (kT)³ (x² + 2x + 2) exp(−x)/(h³c²) = 4.34e-39 mA/cm², with q the electron's charge and x the gap over kT. So a weak edge lowers the current, and isn't allowed to raise the open-circuit voltage, V = kT ln(J/J₀ + 1)/q. The efficiency is the greatest power on the diode's curve, J × V × the fill factor, over the sunlight's. All the sunlight above the gap would give 4.3 mA/cm² and 9.4%, which is Shockley and Queisser's limit. Defects, reflection and transport are left out.

| Thickness (nm) | J (mA/cm²) | Share of the light above the gap (%) | V (V) | Fill factor | Efficiency (%) |
| --- | --- | --- | --- | --- | --- |
| 50 | 0.05 | 1 | 2.208 | 0.937 | 0.1 |
| 100 | 0.11 | 2 | 2.226 | 0.937 | 0.2 |
| 200 | 0.21 | 5 | 2.243 | 0.938 | 0.4 |
| 500 | 0.49 | 11 | 2.265 | 0.938 | 1.0 |
| 1000 | 0.89 | 21 | 2.281 | 0.938 | 1.9 |
| 2000 | 1.49 | 35 | 2.294 | 0.939 | 3.2 |
| 5000 | 2.45 | 57 | 2.307 | 0.939 | 5.3 |

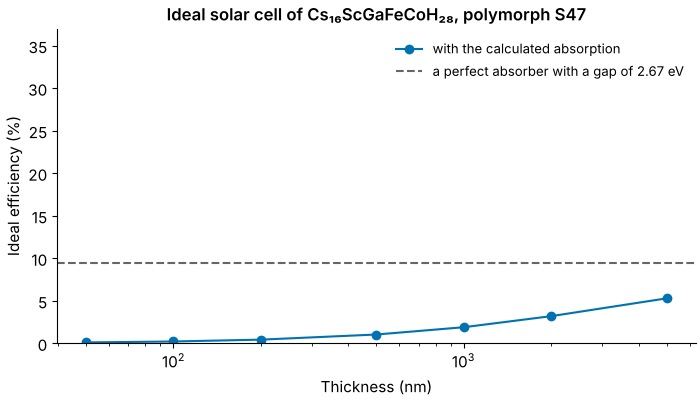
An ideal solar cell's efficiency against the film's thickness, with two passes of the light and a perfect absorber's dark current.

#### Error bars

Each value was found again from the coarser mesh's spectrum, and with the gap raised by its own error bar. Its error bar is the root of the sum of the two changes' squares. That covers the sampling of the Brillouin zone alone, and not along a₂ and a₃, where both meshes have the same count. The last column has each value with r²SCAN+rVV10+U's own gap, and so shows how much it hangs on the functional. Neither covers excitons, local fields or the lattice's motion.

|  | Finer mesh | Coarser mesh | Gap raised by its error bar | ± | Shifted by 1.17 eV | With no shift |
| --- | --- | --- | --- | --- | --- | --- |
| Mean electronic permittivity after the shift | 2.927 | 2.951 | 2.901 | 0.035 | 2.988 | 3.312 |
| Least principal permittivity | 2.882 | 2.929 | 2.857 | 0.053 | 2.940 | 3.248 |
| Greatest principal permittivity | 2.966 | 2.967 | 2.939 | 0.027 | 3.029 | 3.368 |
| Mean index at 589 nm | 1.7518 | 1.7597 | 1.7418 | 0.0127 | 1.7754 | – |
| Birefringence at 589 nm without local fields | 0.0297 | 0.0138 | 0.0288 | 0.0160 | 0.0321 | – |
| Abbe number | 23.4 | 23.0 | 24.9 | 1.5 | – | – |
| Energy at which absorption first reaches 1 per µm (eV) | 4.053 | 3.963 | 4.169 | 0.147 | 3.801 | 2.655 |
| Absorption 0.5 eV above the least direct gap (1/µm) | 0.15 | 0.15 | 0.15 | 0.01 | 0.15 | 0.07 |
| Absorption 1 eV above the least direct gap (1/µm) | 0.22 | 0.37 | 0.23 | 0.16 | 0.23 | 0.12 |
| Ideal solar efficiency of a 500 nm film (%) | 1.04 | 1.04 | 0.82 | 0.22 | 1.81 | 5.69 |
| Ideal solar efficiency of a 2 µm film (%) | 3.20 | 3.17 | 2.54 | 0.66 | 5.30 | 12.51 |
| Solar limit of a perfect absorber with the same gap (%) | 9.39 | 9.39 | 7.23 | 2.16 | 14.57 | 33.17 |
| Reflectance at 589 nm (%) | 7.46 | 7.58 | 7.32 | 0.18 | 7.81 | 9.79 |

The error bar of HSE06's gaps is the 0.1241 eV between its two meshes, and covers the mesh alone.

#### Limits

The least gap is 0.09 eV under the least direct one, and absorption between the two, which needs a phonon, a turned spin or both, is left out.

The shift rests on HSE06. Another hybrid can give another gap, which the error bars don't cover.

Local fields differ between the axes, so they can change the birefringence by far more than its error bar here. A self-consistent response to a field includes them, and this spectrum doesn't.

Transitions within an open shell (d–d or f–f), which are weak but can set a crystal's colour, aren't described by independent electrons. Nor are the multiplets and the pull of a hole left in such a shell, so an edge that starts on one is rough.



Further known sources of error: the limited number of empty bands.

## Carrier masses of Cs16ScGaFeCoH28 (S47)

The bands are VASP's, in r²SCAN, with a Hubbard U where the polymorph has one.

The values are those of state S47, which stands for the polymorph.

### The bands

The cell, in Å, is the one relaxed in r²SCAN+rVV10, with 48 atoms. Tensors below are in its Cartesian frame, directions in square brackets are the nearest short multiples of its vectors, within 8°, and k-points are fractions of its reciprocal vectors.

```
    6.2719    -0.0111    -0.0015
    1.7458    11.9886    -0.0017
    0.5538     1.9769    14.4597
```

The density was found in r²SCAN+U without spin–orbit coupling, in VASP, with plane waves to 500 eV on a 4×3×2 mesh. rVV10, which serves the forces, is left out. U − J is 1.5 eV on Fe d, as fixed by matching HSE06's moment in this compound. The moments were started parallel, which needn't be the lowest order, and the cell ended with 1.0 μB. That state is kept at every temperature. That parts the two spins' edges by 911 meV for holes and 7 meV for electrons. Once heat disorders the moments both spins would count alike, which can double a band's effective density of states and add up to (k/e) ln 2 to the size of its Seebeck coefficient.

VASP printed these iterations, with the energy, its change and the residuals:

```
       N       E                     dE             d eps       ncg     rms          rms(c)
DAV:   1     0.243333856579E+04    0.24333E+04   -0.85047E+04 11760   0.126E+03
DAV:   2    -0.211862728065E+03   -0.26452E+04   -0.24987E+04 16740   0.593E+02
DAV:   3    -0.652029732909E+03   -0.44017E+03   -0.43611E+03 18075   0.227E+02
DAV:   4    -0.674739184463E+03   -0.22709E+02   -0.22600E+02 15870   0.551E+01
DAV:   5    -0.675841845861E+03   -0.11027E+01   -0.10986E+01 15870   0.150E+01
DAV:   6    -0.675931940301E+03   -0.90094E-01   -0.89702E-01 14070   0.381E+00    0.455E+01
DAV:   7    -0.603973793905E+03    0.71958E+02   -0.10576E+02 15750   0.949E+01    0.284E+01
DAV:   8    -0.597702760491E+03    0.62710E+01   -0.15455E+01 16920   0.521E+01    0.233E+01
DAV:   9    -0.589962387471E+03    0.77404E+01   -0.39012E+01 15345   0.229E+01    0.148E+01
DAV:  10    -0.589877726568E+03    0.84661E-01   -0.76719E+00 16020   0.182E+01    0.103E+01
DAV:  11    -0.589998956142E+03   -0.12123E+00   -0.11692E+00 16215   0.690E+00    0.631E+00
DAV:  12    -0.590070736476E+03   -0.71780E-01   -0.10365E+00 16380   0.853E+00    0.294E+00
DAV:  13    -0.590046408652E+03    0.24328E-01   -0.28802E-01 15645   0.622E+00    0.150E+00
DAV:  14    -0.590038852330E+03    0.75563E-02   -0.13340E-01 15990   0.142E+00    0.845E-01
DAV:  15    -0.590036235782E+03    0.26165E-02   -0.42417E-02 16035   0.161E+00    0.668E-01
DAV:  16    -0.590036840544E+03   -0.60476E-03   -0.79850E-03 15855   0.307E-01    0.549E-01
DAV:  17    -0.590035540758E+03    0.12998E-02   -0.74065E-03 14850   0.514E-01    0.279E-01
DAV:  18    -0.590035687159E+03   -0.14640E-03   -0.22658E-03 15045   0.189E-01    0.185E-01
DAV:  19    -0.590035888430E+03   -0.20127E-03   -0.12904E-03 14325   0.236E-01    0.126E-01
DAV:  20    -0.590036341046E+03   -0.45262E-03   -0.31760E-03 14475   0.334E-01    0.126E-01
DAV:  21    -0.590036808177E+03   -0.46713E-03   -0.12780E-03 14490   0.174E-01    0.111E-01
DAV:  22    -0.590037177409E+03   -0.36923E-03   -0.66667E-04 12555   0.185E-01    0.839E-02
DAV:  23    -0.590037641548E+03   -0.46414E-03   -0.31334E-03 12600   0.356E-01    0.821E-02
DAV:  24    -0.590038056749E+03   -0.41520E-03   -0.11890E-03 12930   0.197E-01    0.867E-02
DAV:  25    -0.590038296334E+03   -0.23959E-03   -0.83099E-04 12600   0.210E-01    0.804E-02
DAV:  26    -0.590038042086E+03    0.25425E-03   -0.57048E-03 13710   0.448E-01    0.756E-02
DAV:  27    -0.590038729382E+03   -0.68730E-03   -0.82387E-04 12750   0.152E-01    0.552E-02
DAV:  28    -0.590038807934E+03   -0.78552E-04   -0.13573E-04  9375   0.983E-02    0.369E-02
DAV:  29    -0.590038803080E+03    0.48537E-05   -0.56021E-04 12090   0.151E-01    0.260E-02
DAV:  30    -0.590038844863E+03   -0.41783E-04   -0.85574E-05 10335   0.692E-02    0.153E-02
DAV:  31    -0.590038849926E+03   -0.50632E-05   -0.52821E-05  6735   0.815E-02
   1 F= -.59003885E+03 E0= -.59003885E+03  d E =-.665565E-61  mag=     0.9999
```

Transport needs the bands' slopes within a few kT of each edge, which a uniform mesh smooths over where a valley is narrow. So the levels were found on an 8×4×4 mesh. No band bends sharply enough near an edge to need a finer spacing there. The mesh has 68 distinct k-points. 4 valence and 20 conduction levels come within 1.2 eV of the edges, and BoltzTraP2 fitted each by a Fourier series that reaches 107 Å in real space. The density, the levels and the fit took 5476 s on 60 CPUs (Intel Xeon).

These are the levels in eV that VASP returned at those k-points, beginning with the nearest to either edge. V1 is the highest valence level and C1 the lowest conduction level.

| k | V3 | V2 | V1 | C1 | C2 | C3 |
| --- | --- | --- | --- | --- | --- | --- |
| (0.5, 0, 0.5) | 1.5728 | 2.3900 | 2.4096 | 3.7733 | 3.7803 | 4.2006 |
| (0, 0, 0) | 1.5870 | 2.4060 | 2.4980 | 4.0291 | 4.0342 | 4.1014 |
| (0, 0, 0.25) | 1.5870 | 2.4059 | 2.4980 | 4.0255 | 4.0318 | 4.0899 |
| (0, 0, 0.5) | 1.5870 | 2.4059 | 2.4980 | 4.0233 | 4.0317 | 4.0745 |
| (0, 0.25, 0) | 1.5856 | 2.4053 | 2.4976 | 4.0229 | 4.0289 | 4.0863 |
| (0, 0.25, 0.25) | 1.5856 | 2.4052 | 2.4976 | 4.0243 | 4.0319 | 4.0720 |
| (0, 0.25, 0.5) | 1.5856 | 2.4052 | 2.4976 | 4.0204 | 4.0285 | 4.0637 |
| (0, 0.25, −0.25) | 1.5856 | 2.4052 | 2.4976 | 4.0185 | 4.0248 | 4.0793 |
| (0, 0.5, 0.5) | 1.5843 | 2.4045 | 2.4973 | 4.0082 | 4.0167 | 4.0615 |
| (0, 0.5, 0) | 1.5843 | 2.4045 | 2.4972 | 4.0068 | 4.0145 | 4.0815 |
| (0, 0.5, 0.25) | 1.5843 | 2.4045 | 2.4972 | 4.0074 | 4.0155 | 4.0720 |
| (0.5, 0, 0.25) | 1.5730 | 2.3901 | 2.4096 | 3.7809 | 3.7874 | 4.1712 |
| (0.5, 0.25, 0.5) | 1.5724 | 2.3893 | 2.4108 | 3.7813 | 3.7870 | 4.1662 |
| (0.125, −0.25, 0.5) | 1.5818 | 2.4039 | 2.4879 | 4.0472 | 4.0482 | 4.0738 |
| (0.125, −0.25, 0.25) | 1.5817 | 2.4039 | 2.4878 | 4.0402 | 4.0415 | 4.0812 |
| (0.125, −0.25, −0.25) | 1.5817 | 2.4039 | 2.4878 | 4.0552 | 4.0561 | 4.0802 |
| (0.125, 0, 0.5) | 1.5815 | 2.4037 | 2.4877 | 4.0390 | 4.0426 | 4.0845 |
| (0.125, −0.25, 0) | 1.5817 | 2.4040 | 2.4877 | 4.0468 | 4.0483 | 4.0873 |
| (0.125, 0, 0) | 1.5815 | 2.4038 | 2.4876 | 4.0454 | 4.0478 | 4.0927 |
| (0.125, 0, 0.25) | 1.5815 | 2.4038 | 2.4876 | 4.0421 | 4.0461 | 4.0797 |
| (0.125, 0, −0.25) | 1.5816 | 2.4037 | 2.4876 | 4.0430 | 4.0452 | 4.0985 |
| (0.125, 0.5, 0.5) | 1.5801 | 2.4030 | 2.4871 | 4.0220 | 4.0291 | 4.0667 |
| (0.125, 0.5, 0.25) | 1.5801 | 2.4031 | 2.4870 | 4.0193 | 4.0271 | 4.0697 |
| (0.125, 0.25, 0.5) | 1.5798 | 2.4027 | 2.4869 | 4.0190 | 4.0247 | 4.0800 |
| (0.125, 0.5, 0) | 1.5800 | 2.4030 | 2.4869 | 4.0218 | 4.0286 | 4.0838 |
| (0.125, 0.5, −0.25) | 1.5801 | 2.4030 | 2.4869 | 4.0247 | 4.0307 | 4.0821 |
| (0.125, 0.25, 0.25) | 1.5798 | 2.4028 | 2.4868 | 4.0203 | 4.0275 | 4.0796 |
| (0.125, 0.25, −0.25) | 1.5798 | 2.4027 | 2.4868 | 4.0229 | 4.0271 | 4.0988 |
| (0.125, 0.25, 0) | 1.5798 | 2.4028 | 2.4867 | 4.0238 | 4.0298 | 4.0958 |
| (0.5, 0.25, 0.25) | 1.5725 | 2.3893 | 2.4107 | 3.7880 | 3.7936 | 4.1499 |
| (0.5, 0.25, −0.25) | 1.5726 | 2.3894 | 2.4108 | 3.7885 | 3.7937 | 4.1699 |
| (0.5, 0, 0) | 1.5732 | 2.3901 | 2.4096 | 3.7888 | 3.7948 | 4.1499 |
| (0.5, 0.5, 0.5) | 1.5720 | 2.3884 | 2.4121 | 3.7893 | 3.7938 | 4.1442 |
| (0.5, 0.5, 0.25) | 1.5721 | 2.3884 | 2.4121 | 3.7955 | 3.7998 | 4.1448 |
| (0.5, 0.25, 0) | 1.5727 | 2.3895 | 2.4108 | 3.7956 | 3.8005 | 4.1446 |
| (0.5, 0.5, 0) | 1.5722 | 2.3886 | 2.4121 | 3.8018 | 3.8059 | 4.1440 |
| (0.25, 0, 0.5) | 1.5739 | 2.3983 | 2.4594 | 3.9468 | 3.9512 | 4.1205 |
| (0.25, 0, −0.25) | 1.5740 | 2.3983 | 2.4593 | 3.9537 | 3.9588 | 4.1209 |
| (0.25, 0, 0.25) | 1.5740 | 2.3984 | 2.4592 | 3.9472 | 3.9510 | 4.1267 |
| (0.25, 0, 0) | 1.5740 | 2.3984 | 2.4591 | 3.9535 | 3.9581 | 4.1306 |
| (0.25, 0.25, 0.5) | 1.5736 | 2.3988 | 2.4591 | 3.9414 | 3.9437 | 4.1017 |
| (0.25, 0.25, −0.25) | 1.5737 | 2.3989 | 2.4591 | 3.9507 | 3.9537 | 4.1068 |
| (0.25, −0.25, 0.5) | 1.5745 | 2.3982 | 2.4591 | 3.9566 | 3.9608 | 4.0934 |
| (0.25, 0.25, 0.25) | 1.5737 | 2.3989 | 2.4590 | 3.9437 | 3.9451 | 4.1068 |
| (0.25, 0.25, 0) | 1.5737 | 2.3990 | 2.4589 | 3.9526 | 3.9546 | 4.1124 |
| (0.25, −0.25, 0.25) | 1.5745 | 2.3983 | 2.4589 | 3.9537 | 3.9576 | 4.1015 |
| (0.25, −0.25, −0.25) | 1.5746 | 2.3982 | 2.4589 | 3.9597 | 3.9640 | 4.1017 |
| (0.25, 0.5, 0.5) | 1.5743 | 2.3988 | 2.4588 | 3.9518 | 3.9538 | 4.0725 |
| (0.25, −0.25, 0) | 1.5746 | 2.3983 | 2.4588 | 3.9571 | 3.9610 | 4.1106 |
| (0.25, 0.5, 0.25) | 1.5743 | 2.3989 | 2.4587 | 3.9520 | 3.9530 | 4.0755 |
| (0.25, 0.5, −0.25) | 1.5743 | 2.3988 | 2.4587 | 3.9573 | 3.9594 | 4.0816 |
| (0.25, 0.5, 0) | 1.5743 | 2.3989 | 2.4586 | 3.9576 | 3.9587 | 4.0839 |
| (0.375, 0, 0.5) | 1.5727 | 2.3927 | 2.4254 | 3.8245 | 3.8305 | 4.1685 |
| (0.375, 0.25, 0.5) | 1.5728 | 2.3938 | 2.4264 | 3.8263 | 3.8310 | 4.1524 |
| (0.375, 0, 0.25) | 1.5728 | 2.3928 | 2.4253 | 3.8290 | 3.8346 | 4.1629 |
| (0.375, 0.25, 0.25) | 1.5730 | 2.3938 | 2.4263 | 3.8319 | 3.8362 | 4.1489 |
| (0.375, 0, −0.25) | 1.5728 | 2.3927 | 2.4254 | 3.8322 | 3.8382 | 4.1525 |
| (0.375, −0.25, 0.5) | 1.5723 | 2.3917 | 2.4249 | 3.8337 | 3.8388 | 4.1340 |
| (0.375, 0.25, −0.25) | 1.5730 | 2.3939 | 2.4264 | 3.8354 | 3.8400 | 4.1590 |
| (0.375, 0.5, 0.5) | 1.5725 | 2.3928 | 2.4259 | 3.8355 | 3.8393 | 4.1185 |
| (0.375, 0, 0) | 1.5730 | 2.3928 | 2.4252 | 3.8368 | 3.8424 | 4.1496 |
| (0.375, −0.25, 0.25) | 1.5725 | 2.3919 | 2.4248 | 3.8369 | 3.8412 | 4.1435 |
| (0.375, −0.25, −0.25) | 1.5724 | 2.3918 | 2.4247 | 3.8391 | 3.8441 | 4.1290 |
| (0.375, 0.5, 0.25) | 1.5726 | 2.3930 | 2.4258 | 3.8396 | 3.8428 | 4.1268 |
| (0.375, 0.25, 0) | 1.5731 | 2.3939 | 2.4263 | 3.8409 | 3.8452 | 4.1476 |
| (0.375, 0.5, −0.25) | 1.5725 | 2.3929 | 2.4258 | 3.8420 | 3.8458 | 4.1204 |
| (0.375, −0.25, 0) | 1.5726 | 2.3920 | 2.4247 | 3.8425 | 3.8467 | 4.1373 |
| (0.375, 0.5, 0) | 1.5727 | 2.3931 | 2.4257 | 3.8462 | 3.8493 | 4.1287 |

BoltzTraP2 returned 2.4980 eV for the valence band's top and 3.7735 eV for the conduction band's bottom. Their difference is a gap of 1.275 eV, against 0.902 eV in the run that relaxed the cell, which had rVV10 and other settings, and no Hubbard term. The gap is left as it is, with no hybrid's correction.

A series can swing between its points, so 40 further k-points beside the edges were calculated and kept out of the fit:

| k | V1 calculated | V1 fitted | C1 calculated | C1 fitted |
| --- | --- | --- | --- | --- |
| (0.009, −0.007, 0.011) | 2.4980 | 2.4979 | 4.0292 | 4.0294 |
| (0.006, 0.039, −0.028) | 2.4980 | 2.4979 | 4.0287 | 4.0289 |
| (−0.024, 0.024, 0.071) | 2.4976 | 2.4976 | 4.0303 | 4.0315 |
| (−0.044, 0.102, −0.057) | 2.4967 | 2.4967 | 4.0346 | 4.0376 |
| (0.009, −0.007, 0.261) | 2.4980 | 2.4979 | 4.0254 | 4.0256 |
| (0.006, 0.039, 0.222) | 2.4980 | 2.4979 | 4.0262 | 4.0266 |
| (−0.024, 0.024, 0.321) | 2.4977 | 2.4976 | 4.0258 | 4.0274 |
| (−0.044, 0.102, 0.193) | 2.4968 | 2.4967 | 4.0347 | 4.0384 |
| (0.009, −0.007, −0.489) | 2.4980 | 2.4979 | 4.0235 | 4.0236 |
| (0.006, 0.039, 0.472) | 2.4980 | 2.4979 | 4.0232 | 4.0234 |
| (−0.024, 0.024, −0.429) | 2.4977 | 2.4976 | 4.0249 | 4.0259 |
| (−0.044, 0.102, 0.443) | 2.4968 | 2.4967 | 4.0306 | 4.0340 |
| (0.009, 0.243, 0.011) | 2.4975 | 2.4975 | 4.0226 | 4.0223 |
| (0.006, 0.289, −0.028) | 2.4974 | 2.4974 | 4.0188 | 4.0186 |
| (−0.024, 0.274, 0.071) | 2.4973 | 2.4973 | 4.0259 | 4.0279 |
| (−0.044, 0.352, −0.057) | 2.4963 | 2.4963 | 4.0180 | 4.0226 |
| (0.009, 0.243, 0.261) | 2.4975 | 2.4975 | 4.0232 | 4.0230 |
| (0.006, 0.289, 0.222) | 2.4975 | 2.4974 | 4.0212 | 4.0208 |
| (−0.024, 0.274, 0.321) | 2.4974 | 2.4973 | 4.0269 | 4.0287 |
| (−0.044, 0.352, 0.193) | 2.4963 | 2.4963 | 4.0233 | 4.0283 |
| (−0.491, −0.007, 0.261) | 2.4097 | 2.4097 | 3.7808 | 3.7808 |
| (−0.494, 0.039, 0.222) | 2.4097 | 2.4097 | 3.7827 | 3.7827 |
| (0.476, 0.024, 0.321) | 2.4103 | 2.4103 | 3.7792 | 3.7794 |
| (0.456, 0.102, 0.193) | 2.4121 | 2.4121 | 3.7904 | 3.7907 |
| (−0.491, −0.007, −0.489) | 2.4097 | 2.4097 | 3.7736 | 3.7736 |
| (−0.494, 0.039, 0.472) | 2.4097 | 2.4097 | 3.7739 | 3.7739 |
| (0.476, 0.024, −0.429) | 2.4103 | 2.4103 | 3.7762 | 3.7763 |
| (0.456, 0.102, 0.443) | 2.4122 | 2.4122 | 3.7811 | 3.7814 |
| (−0.491, 0.243, 0.261) | 2.4107 | 2.4106 | 3.7877 | 3.7877 |
| (−0.494, 0.289, 0.222) | 2.4110 | 2.4110 | 3.7913 | 3.7912 |
| (0.476, 0.274, 0.321) | 2.4117 | 2.4117 | 3.7873 | 3.7873 |
| (0.456, 0.352, 0.193) | 2.4137 | 2.4137 | 3.7997 | 3.7998 |
| (−0.491, 0.243, −0.489) | 2.4107 | 2.4107 | 3.7814 | 3.7815 |
| (−0.494, 0.289, 0.472) | 2.4110 | 2.4111 | 3.7836 | 3.7836 |
| (0.476, 0.274, −0.429) | 2.4118 | 2.4118 | 3.7846 | 3.7846 |
| (0.456, 0.352, 0.443) | 2.4137 | 2.4137 | 3.7914 | 3.7913 |
| (−0.491, 0.243, −0.239) | 2.4107 | 2.4107 | 3.7890 | 3.7890 |
| (−0.494, 0.289, −0.278) | 2.4111 | 2.4111 | 3.7893 | 3.7892 |
| (0.476, 0.274, −0.179) | 2.4118 | 2.4118 | 3.7945 | 3.7943 |
| (0.456, 0.352, −0.307) | 2.4137 | 2.4138 | 3.7962 | 3.7960 |

Over all the bands, weighted by how near each level is to its edge, the root mean square miss is 0.5 meV. The series doesn't overshoot the calculated edges.

### Valleys and band edges

A valley is a minimum of a band's distance from the gap. Minima with a barrier of under 15 meV between them count as one valley, which is placed at a point of symmetry if it holds one, and its depth is that of its lowest point. These lie within 0.3 eV of their edge. Copies are those that symmetry makes, less any that are joined in that way, and more copies or bands hold more carriers at the same energy. Each band here holds one electron to a cell, since the two spins are counted apart.

| Carriers | k | Depth (eV) | Copies | Bands |
| --- | --- | --- | --- | --- |
| holes | (0, 0, 0.5) | 0.000 | 1 | 1 |
| holes | (0, 0, 0) | 0.092 | 1 | 1 |
| electrons | (0.5, 0, 0.5) | 0.000 | 1 | 2 |
| electrons | (0, 0.5, 0.5) | 0.288 | 1 | 2 |

The highest valence band is 0.09 eV wide among the calculated points, and the lowest conduction band 0.28 eV.

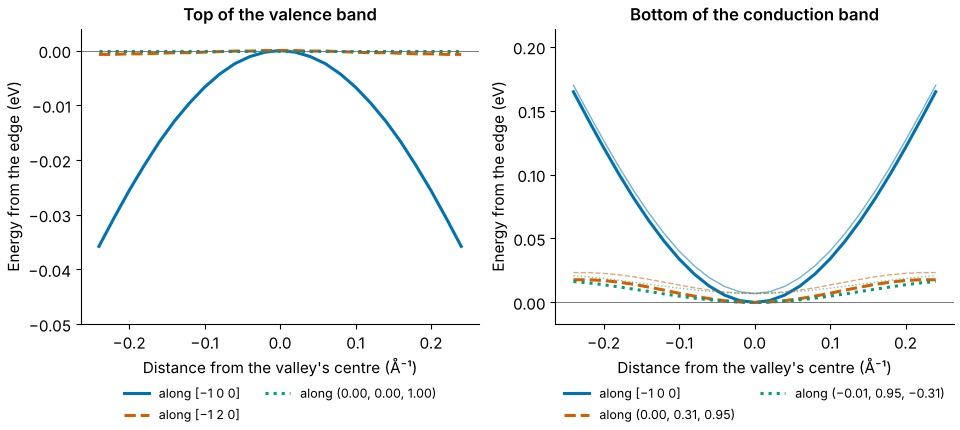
The interpolated bands of Cs16ScGaFeCoH28 (S47) near each edge, in r²SCAN+U, along the three principal axes of that side's conductivity. Thick lines are the band at the edge, and thin ones any of the next three that come into view. The two panels have their own scales.

The band at the holes' edge, in eV from that edge, through k = (0, 0, 0.5):

| Distance (Å⁻¹) | Along [−1 0 0] | Along [−1 2 0] | Along (0.00, 0.00, 1.00) |
| --- | --- | --- | --- |
| −0.24 | −0.0358 | −0.0007 | 0.0000 |
| −0.22 | −0.0306 | −0.0007 | 0.0000 |
| −0.20 | −0.0256 | −0.0006 | 0.0000 |
| −0.18 | −0.0210 | −0.0006 | 0.0000 |
| −0.16 | −0.0167 | −0.0005 | 0.0000 |
| −0.14 | −0.0129 | −0.0004 | 0.0000 |
| −0.12 | −0.0096 | −0.0004 | 0.0000 |
| −0.10 | −0.0067 | −0.0003 | 0.0000 |
| −0.08 | −0.0043 | −0.0002 | 0.0000 |
| −0.06 | −0.0024 | −0.0001 | 0.0000 |
| −0.04 | −0.0011 | −0.0001 | 0.0000 |
| −0.02 | −0.0003 | 0.0000 | 0.0000 |
| 0.00 | 0.0000 | 0.0000 | 0.0000 |
| 0.02 | −0.0003 | 0.0000 | 0.0000 |
| 0.04 | −0.0011 | −0.0001 | 0.0000 |
| 0.06 | −0.0024 | −0.0001 | 0.0000 |
| 0.08 | −0.0043 | −0.0002 | 0.0000 |
| 0.10 | −0.0067 | −0.0003 | 0.0000 |
| 0.12 | −0.0096 | −0.0004 | 0.0000 |
| 0.14 | −0.0129 | −0.0004 | 0.0000 |
| 0.16 | −0.0167 | −0.0005 | 0.0000 |
| 0.18 | −0.0210 | −0.0006 | 0.0000 |
| 0.20 | −0.0256 | −0.0006 | 0.0000 |
| 0.22 | −0.0306 | −0.0007 | 0.0000 |
| 0.24 | −0.0358 | −0.0007 | 0.0000 |

Its rise is its mean move away from the gap at ±0.04 Å⁻¹, and a parabola has m/mₑ = 3.81 eV Å² × k² over that rise. These masses are the fitted series' at this one point, and the next section's average over all the warm carriers.

| Along | Rise (meV) | Mass (mₑ) |
| --- | --- | --- |
| [−1 0 0] | 1.10 | 5.5 |
| [−1 2 0] | 0.10 | flat |
| (0.00, 0.00, 1.00) | 0.00 | flat |

The band at the electrons' edge, in eV from that edge, through k = (0.5, 0, 0.5):

| Distance (Å⁻¹) | Along [−1 0 0] | Along (0.00, 0.31, 0.95) | Along (−0.01, 0.95, −0.31) |
| --- | --- | --- | --- |
| −0.24 | 0.1648 | 0.0176 | 0.0162 |
| −0.22 | 0.1426 | 0.0176 | 0.0151 |
| −0.20 | 0.1211 | 0.0170 | 0.0137 |
| −0.18 | 0.1006 | 0.0157 | 0.0120 |
| −0.16 | 0.0814 | 0.0140 | 0.0102 |
| −0.14 | 0.0638 | 0.0118 | 0.0084 |
| −0.12 | 0.0479 | 0.0095 | 0.0065 |
| −0.10 | 0.0339 | 0.0070 | 0.0048 |
| −0.08 | 0.0221 | 0.0048 | 0.0032 |
| −0.06 | 0.0126 | 0.0028 | 0.0019 |
| −0.04 | 0.0056 | 0.0012 | 0.0008 |
| −0.02 | 0.0013 | 0.0002 | 0.0001 |
| 0.00 | −0.0002 | −0.0002 | −0.0002 |
| 0.02 | 0.0013 | 0.0002 | 0.0001 |
| 0.04 | 0.0056 | 0.0012 | 0.0008 |
| 0.06 | 0.0126 | 0.0028 | 0.0019 |
| 0.08 | 0.0221 | 0.0048 | 0.0032 |
| 0.10 | 0.0339 | 0.0070 | 0.0048 |
| 0.12 | 0.0479 | 0.0095 | 0.0065 |
| 0.14 | 0.0638 | 0.0118 | 0.0084 |
| 0.16 | 0.0814 | 0.0140 | 0.0102 |
| 0.18 | 0.1006 | 0.0157 | 0.0120 |
| 0.20 | 0.1211 | 0.0170 | 0.0137 |
| 0.22 | 0.1426 | 0.0176 | 0.0151 |
| 0.24 | 0.1648 | 0.0176 | 0.0162 |

Its rises and masses are found in the same way.

| Along | Rise (meV) | Mass (mₑ) |
| --- | --- | --- |
| [−1 0 0] | 5.80 | 1.1 |
| (0.00, 0.31, 0.95) | 1.40 | 4.4 |
| (−0.01, 0.95, −0.31) | 1.00 | 6.1 |

### Effective masses

The mass that counts for conduction averages over every valley and band that the carriers occupy. With one time τ between collisions, σ = ne²τ/m, so the calculated σ/τ and n give the tensor 1/m without any knowledge of τ.

For holes at 300 K, BoltzTraP2 returned these densities and conductivities, with σ/τ in 10¹⁶ S/(m s):

| Fermi level into the band (eV) | Holes per cm³ | xx | xy | xz | yy | yz | zz |
| --- | --- | --- | --- | --- | --- | --- | --- |
| −0.270 | 1.03×10¹⁶ | 0.0036 | 0.0000 | 0.0000 | 0.0000 | 0.0000 | 0.0000 |
| −0.250 | 2.23×10¹⁶ | 0.0077 | 0.0000 | 0.0000 | 0.0000 | 0.0000 | 0.0000 |
| −0.230 | 4.84×10¹⁶ | 0.0167 | 0.0000 | 0.0000 | 0.0000 | 0.0000 | 0.0000 |
| −0.210 | 1.05×10¹⁷ | 0.0362 | −0.0001 | 0.0000 | 0.0000 | 0.0000 | 0.0000 |
| −0.190 | 2.27×10¹⁷ | 0.0784 | −0.0001 | 0.0000 | 0.0001 | 0.0000 | 0.0000 |
| −0.170 | 4.92×10¹⁷ | 0.1698 | −0.0003 | 0.0000 | 0.0001 | 0.0000 | 0.0000 |
| −0.150 | 1.07×10¹⁸ | 0.3675 | −0.0006 | −0.0001 | 0.0003 | 0.0000 | 0.0000 |
| −0.130 | 2.30×10¹⁸ | 0.7944 | −0.0012 | −0.0002 | 0.0007 | 0.0000 | 0.0000 |
| −0.110 | 4.97×10¹⁸ | 1.7111 | −0.0027 | −0.0004 | 0.0014 | 0.0000 | 0.0001 |
| −0.090 | 1.07×10¹⁹ | 3.6596 | −0.0057 | −0.0009 | 0.0030 | 0.0000 | 0.0001 |
| −0.070 | 2.26×10¹⁹ | 7.7096 | −0.0122 | −0.0019 | 0.0063 | 0.0000 | 0.0002 |
| −0.050 | 4.69×10¹⁹ | 15.7511 | −0.0252 | −0.0039 | 0.0126 | 0.0000 | 0.0005 |
| −0.030 | 9.31×10¹⁹ | 30.3558 | −0.0497 | −0.0075 | 0.0238 | 0.0001 | 0.0010 |

Between those rows, the 1.0×10¹⁷ holes per cm³ of a net doping of 10¹⁷ have this σ/τ, in the same unit:

```
    0.034506    -0.000054    -0.000009
   -0.000054     0.000029     0.000000
   -0.000009     0.000000     0.000001
```

Dividing by ne²/mₑ = 0.2818, also in that unit, gives 1/m in 1/mₑ:

```
    0.12245    -0.00019    -0.00003
   -0.00019     0.00010     0.00000
   -0.00003     0.00000     0.00000
```

Its principal masses are 8.2 along [1 0 0], over 30 along [−1 2 0] and over 30 along (0.00, 0.00, 1.00). The conductivity mass of grains side by side is their harmonic mean, 24.5 mₑ. The Fermi level lies 0.211 eV from the edge, inside the gap, where one parabolic band of free electrons would hold 7.10×10¹⁵ per cm³. The density-of-states mass is therefore (1.00×10¹⁷/7.10×10¹⁵)^(2/3) = 5.83 mₑ.

With four different tenths of the k-points left out of the fit, though never the two at the edges, the conductivity mass is 24.48, 24.47, 24.48 and 24.47. Its largest change, 0.0062 mₑ, is taken as the error from the sampling.

For electrons at 300 K, BoltzTraP2 returned these densities and conductivities, with σ/τ in 10¹⁶ S/(m s):

| Fermi level into the band (eV) | Electrons per cm³ | xx | xy | xz | yy | yz | zz |
| --- | --- | --- | --- | --- | --- | --- | --- |
| −0.245 | 1.19×10¹⁶ | 0.0259 | 0.0001 | −0.0001 | 0.0005 | 0.0001 | 0.0008 |
| −0.225 | 2.58×10¹⁶ | 0.0562 | 0.0003 | −0.0002 | 0.0011 | 0.0002 | 0.0017 |
| −0.205 | 5.60×10¹⁶ | 0.1219 | 0.0007 | −0.0004 | 0.0023 | 0.0005 | 0.0037 |
| −0.185 | 1.21×10¹⁷ | 0.2641 | 0.0015 | −0.0008 | 0.0050 | 0.0011 | 0.0081 |
| −0.165 | 2.63×10¹⁷ | 0.5723 | 0.0033 | −0.0018 | 0.0109 | 0.0024 | 0.0174 |
| −0.145 | 5.70×10¹⁷ | 1.2396 | 0.0071 | −0.0039 | 0.0237 | 0.0052 | 0.0378 |
| −0.125 | 1.23×10¹⁸ | 2.6822 | 0.0153 | −0.0083 | 0.0511 | 0.0112 | 0.0816 |
| −0.105 | 2.66×10¹⁸ | 5.7919 | 0.0328 | −0.0180 | 0.1100 | 0.0242 | 0.1755 |
| −0.085 | 5.73×10¹⁸ | 12.4523 | 0.0698 | −0.0384 | 0.2344 | 0.0515 | 0.3743 |
| −0.065 | 1.22×10¹⁹ | 26.5260 | 0.1453 | −0.0810 | 0.4905 | 0.1078 | 0.7841 |
| −0.045 | 2.56×10¹⁹ | 55.4468 | 0.2896 | −0.1659 | 0.9877 | 0.2174 | 1.5833 |
| −0.025 | 5.18×10¹⁹ | 111.7350 | 0.5304 | −0.3211 | 1.8493 | 0.4081 | 2.9799 |
| −0.005 | 9.85×10¹⁹ | 211.2150 | 0.8387 | −0.5650 | 3.0601 | 0.6781 | 4.9731 |

Between those rows, the 1.0×10¹⁷ electrons per cm³ of a net doping of 10¹⁷ have this σ/τ, in the same unit:

```
    0.217498     0.001243    -0.000677
    0.001243     0.004159     0.000913
   -0.000677     0.000913     0.006632
```

Dividing by ne²/mₑ = 0.2818, also in that unit, gives 1/m in 1/mₑ:

```
    0.77183     0.00441    -0.00240
    0.00441     0.01476     0.00324
   -0.00240     0.00324     0.02353
```

Its principal masses are 1.3 along [1 0 0], over 30 along (0.00, 0.31, 0.95) and over 30 along (−0.01, 0.95, −0.31). The conductivity mass of grains side by side is their harmonic mean, 3.70 mₑ. The Fermi level lies 0.191 eV from the edge, inside the gap, where one parabolic band of free electrons would hold 1.58×10¹⁶ per cm³. The density-of-states mass is therefore (1.00×10¹⁷/1.58×10¹⁶)^(2/3) = 3.42 mₑ.

With four different tenths of the k-points left out of the fit, though never the two at the edges, the conductivity mass is 3.699, 3.690, 3.708 and 3.704. Its largest change, 0.013 mₑ, is taken as the error from the sampling. BoltzTraP2's four fits and sums, for both carriers, took 10 s on 4 CPUs (AMD EPYC).

Hotter carriers reach further from the edge, where a band is no longer a parabola and other valleys begin:

| Carriers | T (K) | Lightest | Middle | Heaviest | Conductivity mass | Density-of-states mass |
| --- | --- | --- | --- | --- | --- | --- |
| holes | 300 | 8.17 | over 30 | over 30 | 24.5 | 5.83 |
| holes | 600 | 15.3 | over 30 | over 30 | over 30 | 4.24 |
| holes | 900 | 24.1 | over 30 | over 30 | over 30 | 3.45 |
| electrons | 300 | 1.30 | over 30 | over 30 | 3.70 | 3.42 |
| electrons | 600 | 1.50 | over 30 | over 30 | 4.37 | 2.74 |
| electrons | 900 | 1.91 | over 30 | over 30 | 5.57 | 2.43 |

### The undoped crystal

A band holds carriers as N = 2(m kT/2πħ²)^(3/2) levels at its edge would, with m the density-of-states mass above. Heat then excites nᵢ = √(N_c N_v) exp(−E_g/2kT) of each kind. The gap is 1.275 eV, as these bands have it, and is kept at its value for atoms at rest.

| T (K) | N_c (per cm³) | N_v (per cm³) | E_g/2kT | nᵢ (per cm³) | Fermi level above the valence top (eV) |
| --- | --- | --- | --- | --- | --- |
| 300 | 1.59×10²⁰ | 3.53×10²⁰ | 24.67 | 4.58×10⁹ | 0.648 |
| 600 | 3.21×10²⁰ | 6.21×10²⁰ | 12.33 | 1.96×10¹⁵ | 0.655 |
| 900 | 4.95×10²⁰ | 8.35×10²⁰ | 8.22 | 1.73×10¹⁷ | 0.658 |

### Limits

A mass's error bar is its largest change when a tenth of the k-points is left out of the fit. That covers the sampling alone, and not the functional or the model. Spin–orbit coupling is left out of S47, though heavy elements make up much of a band edge in the run that relaxed the cell, so that side's mass is uncertain. Any open shell's filling is the one in which the run settled, and wasn't compared with others. No Boltzmann mobility is given. Moments that heat has disordered would scatter the carriers and change their bands, which this calculation leaves out. Whether the crystal can be doped is a question for its defects.

## Thermoelectric transport in Cs16ScGaFeCoH28 (S47)

The bands are VASP's, in r²SCAN, with a Hubbard U where the polymorph has one.

The values are those of state S47, which stands for the polymorph. The bands, and any rates of scattering, are those of the calculation of the carriers.

### From the bands alone

The Seebeck coefficient S is the mean entropy that a carrier takes with it, over its charge. It depends on how the time between collisions changes with energy, and not on its size, so with few carriers, all of one kind, the bands nearly settle it. Rigid bands are filled to each doping. Two simple models show how much it hangs on the scattering: one time for all carriers, and a rate in proportion to the density of states, as sound waves give. σ/τ is the conductivity for each second of that one time. A mean S is tr(σS)/tr σ, in which each direction counts by its conductivity, so off-diagonal terms can put it outside the three entries shown. The second model's rate can turn the sign of S, which is that model's doing and no prediction. Where heat excites about as many carriers as the doping gives, electrons and holes cancel in S, which then hangs on the gap and on the ratio of their times.

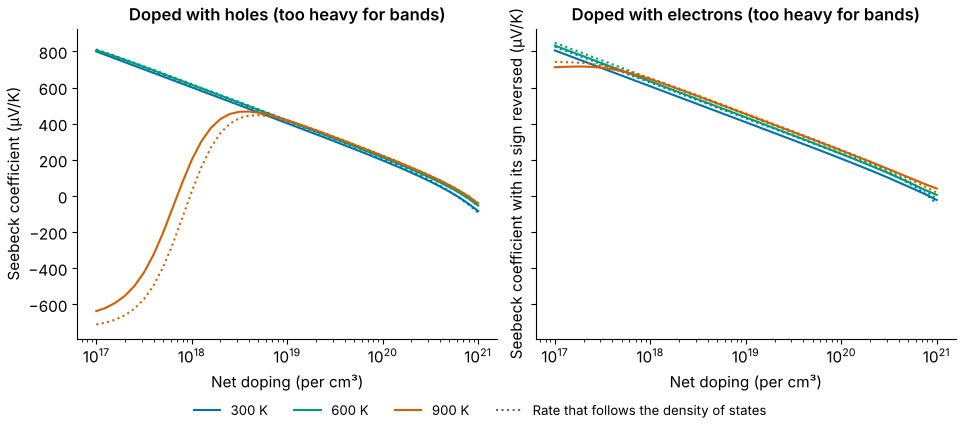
The Seebeck coefficient of Cs16ScGaFeCoH28 (S47) from its bands alone, for grains side by side. Solid lines give every carrier the same time between collisions, and dotted ones a rate of scattering in proportion to the density of states. Where the carriers are too heavy for bands, the values are only formal.

With holes, which are too heavy for band transport, so that these are formal values, BoltzTraP2's sums give the following, with S in μV/K:

| T (K) | Net doping per cm³ | Fermi level into the band (eV) | S xx | S yy | S zz | Mean S | Mean S in the second model | σ/τ (S/(m s)) |
| --- | --- | --- | --- | --- | --- | --- | --- | --- |
| 300 | 10¹⁷ | −0.211 | +800 | +803 | +800 | +800 | +811 | 1.15×10¹⁴ |
| 300 | 3×10¹⁷ | −0.183 | +705 | +708 | +705 | +705 | +717 | 3.45×10¹⁴ |
| 300 | 10¹⁸ | −0.152 | +601 | +604 | +601 | +601 | +613 | 1.15×10¹⁵ |
| 300 | 3×10¹⁸ | −0.123 | +506 | +510 | +506 | +506 | +518 | 3.45×10¹⁵ |
| 300 | 10¹⁹ | −0.092 | +402 | +407 | +402 | +402 | +414 | 1.14×10¹⁶ |
| 300 | 3×10¹⁹ | −0.062 | +306 | +313 | +307 | +306 | +317 | 3.40×10¹⁶ |
| 300 | 10²⁰ | −0.028 | +197 | +216 | +200 | +197 | +207 | 1.08×10¹⁷ |
| 300 | 3×10²⁰ | +0.011 | +86 | +144 | +100 | +86 | +92 | 2.73×10¹⁷ |
| 300 | 10²¹ | +0.081 | −84 | +25 | −6 | −84 | −92 | 2.75×10¹⁷ |
| 600 | 10¹⁷ | −0.452 | +806 | +771 | −622 | +806 | +806 | 6.18×10¹³ |
| 600 | 3×10¹⁷ | −0.395 | +719 | +748 | +385 | +719 | +722 | 1.85×10¹⁴ |
| 600 | 10¹⁸ | −0.332 | +615 | +652 | +627 | +615 | +619 | 6.15×10¹⁴ |
| 600 | 3×10¹⁸ | −0.276 | +521 | +558 | +535 | +521 | +524 | 1.84×10¹⁵ |
| 600 | 10¹⁹ | −0.213 | +417 | +454 | +431 | +417 | +420 | 6.11×10¹⁵ |
| 600 | 3×10¹⁹ | −0.155 | +321 | +359 | +336 | +321 | +324 | 1.80×10¹⁶ |
| 600 | 10²⁰ | −0.090 | +213 | +254 | +230 | +213 | +216 | 5.66×10¹⁶ |
| 600 | 3×10²⁰ | −0.023 | +106 | +155 | +128 | +106 | +108 | 1.40×10¹⁷ |
| 600 | 10²¹ | +0.082 | −54 | +6 | −15 | −54 | −55 | 1.84×10¹⁷ |
| 900 | 10¹⁷ | −0.636 | −631 | −908 | −819 | −637 | −710 | 7.46×10¹⁴ |
| 900 | 3×10¹⁷ | −0.597 | −432 | −916 | −860 | −442 | −584 | 5.46×10¹⁴ |
| 900 | 10¹⁸ | −0.519 | +208 | −726 | −934 | +200 | +25 | 5.48×10¹⁴ |
| 900 | 3×10¹⁸ | −0.436 | +466 | 0 | −938 | +464 | +425 | 1.22×10¹⁵ |
| 900 | 10¹⁹ | −0.343 | +419 | +386 | −478 | +419 | +417 | 3.89×10¹⁵ |
| 900 | 3×10¹⁹ | −0.256 | +329 | +354 | +138 | +329 | +330 | 1.14×10¹⁶ |
| 900 | 10²⁰ | −0.159 | +222 | +255 | +219 | +222 | +224 | 3.60×10¹⁶ |
| 900 | 3×10²⁰ | −0.062 | +116 | +152 | +132 | +116 | +117 | 9.06×10¹⁶ |
| 900 | 10²¹ | +0.086 | −41 | −1 | −16 | −41 | −41 | 1.32×10¹⁷ |

With four different tenths of the k-points left out of the fit, the mean S at 300 K and 10¹⁹ holes per cm³ is +402.0, +402.0, +402.0 and +402.0.

With electrons, which are too heavy for band transport, so that these are formal values, BoltzTraP2's sums give the following, with S in μV/K:

| T (K) | Net doping per cm³ | Fermi level into the band (eV) | S xx | S yy | S zz | Mean S | Mean S in the second model | σ/τ (S/(m s)) |
| --- | --- | --- | --- | --- | --- | --- | --- | --- |
| 300 | 10¹⁷ | −0.191 | −809 | −723 | −725 | −805 | −826 | 7.61×10¹⁴ |
| 300 | 3×10¹⁷ | −0.162 | −715 | −628 | −630 | −710 | −732 | 2.28×10¹⁵ |
| 300 | 10¹⁸ | −0.131 | −611 | −524 | −527 | −607 | −628 | 7.61×10¹⁵ |
| 300 | 3×10¹⁸ | −0.102 | −516 | −429 | −432 | −512 | −533 | 2.28×10¹⁶ |
| 300 | 10¹⁹ | −0.071 | −412 | −325 | −327 | −408 | −430 | 7.59×10¹⁶ |
| 300 | 3×10¹⁹ | −0.041 | −317 | −229 | −231 | −313 | −336 | 2.26×10¹⁷ |
| 300 | 10²⁰ | −0.005 | −210 | −120 | −121 | −207 | −233 | 7.42×10¹⁷ |
| 300 | 3×10²⁰ | +0.041 | −106 | −17 | −9 | −104 | −132 | 2.11×10¹⁸ |
| 300 | 10²¹ | +0.188 | +26 | −195 | −105 | +22 | +42 | 3.97×10¹⁸ |
| 600 | 10¹⁷ | −0.417 | −833 | −826 | −773 | −832 | −848 | 6.45×10¹⁴ |
| 600 | 3×10¹⁷ | −0.361 | −739 | −732 | −678 | −737 | −753 | 1.93×10¹⁵ |
| 600 | 10¹⁸ | −0.298 | −635 | −628 | −574 | −634 | −649 | 6.45×10¹⁵ |
| 600 | 3×10¹⁸ | −0.241 | −540 | −534 | −480 | −539 | −555 | 1.93×10¹⁶ |
| 600 | 10¹⁹ | −0.179 | −436 | −431 | −376 | −435 | −451 | 6.43×10¹⁶ |
| 600 | 3×10¹⁹ | −0.120 | −340 | −339 | −281 | −339 | −355 | 1.92×10¹⁷ |
| 600 | 10²⁰ | −0.052 | −234 | −246 | −176 | −233 | −248 | 6.26×10¹⁷ |
| 600 | 3×10²⁰ | +0.024 | −130 | −197 | −86 | −130 | −141 | 1.75×10¹⁸ |
| 600 | 10²¹ | +0.163 | 0 | −208 | −137 | −6 | +14 | 3.45×10¹⁸ |
| 900 | 10¹⁷ | −0.595 | −709 | −873 | −771 | −712 | −742 | 1.21×10¹⁵ |
| 900 | 3×10¹⁷ | −0.557 | −708 | −834 | −729 | −710 | −724 | 1.95×10¹⁵ |
| 900 | 10¹⁸ | −0.479 | −644 | −750 | −643 | −646 | −651 | 5.21×10¹⁵ |
| 900 | 3×10¹⁸ | −0.396 | −555 | −659 | −551 | −556 | −560 | 1.52×10¹⁶ |
| 900 | 10¹⁹ | −0.302 | −452 | −556 | −448 | −453 | −457 | 5.04×10¹⁶ |
| 900 | 3×10¹⁹ | −0.215 | −356 | −464 | −355 | −358 | −361 | 1.50×10¹⁷ |
| 900 | 10²⁰ | −0.116 | −250 | −369 | −256 | −252 | −254 | 4.85×10¹⁷ |
| 900 | 3×10²⁰ | −0.015 | −150 | −296 | −182 | −152 | −151 | 1.32×10¹⁸ |
| 900 | 10²¹ | +0.133 | −33 | −215 | −169 | −41 | −18 | 2.82×10¹⁸ |

With four different tenths of the k-points left out of the fit, the mean S at 300 K and 10¹⁹ electrons per cm³ is −408.1, −408.1, −408.4 and −408.1.

### Limits

The error bar on a Seebeck coefficient from the bands alone is its largest change when a tenth of the k-points is left out of the fit. That covers the sampling alone, and not the functional or the model. Spin–orbit coupling is left out of S47, though heavy elements make up much of a band edge in the run that relaxed the cell, so that side's mass is uncertain. U − J is 1.5 eV on Fe d, as fixed by matching HSE06's moment in this compound. The moments were started parallel, which needn't be the lowest order, and the cell ended with 1.0 μB. That state is kept at every temperature. That parts the two spins' edges by 911 meV for holes and 7 meV for electrons. Once heat disorders the moments both spins would count alike, which can double a band's effective density of states and add up to (k/e) ln 2 to the size of its Seebeck coefficient. Any open shell's filling is the one in which the run settled, and wasn't compared with others. No power factor is given. Moments that heat has disordered would scatter the carriers and change their bands, which this calculation leaves out. The holes are so heavy that they may hop, and the Seebeck coefficient of a band then doesn't apply. The electrons are so heavy that they may hop, and the Seebeck coefficient of a band then doesn't apply. The bands are taken as rigid, and as they are at 0 K. Whether the crystal can be doped so far, or survives these temperatures, isn't decided here.
